# Simulated properties of Na4Li4In5Cu5P6, polymorph S25

The nominal charges in Na4Li4In5Cu5P6 are Na +1, Li +1, In +1, Cu +1 and P -3. A structure search gave the polymorphs and their orderings their names. “The learned potential” is the interatomic potential of that search. These logs supplement a report on the compound, whose other calculations supply the inputs that aren't derived here.

S25, an ordered state, as partly relaxed in r²SCAN+rVV10 with no U, in fractional coordinates:
Pm; a 14.514, b 3.954, c 15.654, α 90.0, β 92.1, γ 90.0
Na 1b 0.832 0.500 0.668
Na 1a 0.973 0.000 0.792
Na 1a 0.947 0.000 0.524
Na 1b 0.620 0.500 0.861
Na 1b 0.334 0.500 0.656
Na 1a 0.457 0.000 0.788
Na 1a 0.467 0.000 0.540
Na 1b 0.143 0.500 0.188
Li 1a 0.782 0.000 0.377
Li 1b 0.548 0.500 0.073
Li 1b 0.623 0.500 0.511
Li 1a 0.329 0.000 0.943
Li 1a 0.063 0.000 0.020
Li 1b 0.142 0.500 0.778
Li 1b 0.139 0.500 0.498
Li 1b 0.344 0.500 0.066
In 1a 0.651 0.000 0.673
In 1a 0.943 0.000 0.151
In 1a 0.663 0.000 0.208
In 1b 0.813 0.500 0.227
In 1a 0.013 0.000 0.327
In 1b 0.911 0.500 0.006
In 1a 0.148 0.000 0.644
In 1a 0.216 0.000 0.360
In 1a 0.337 0.000 0.200
In 1a 0.504 0.000 0.310
Cu 1b 0.726 0.500 0.030
Cu 1a 0.781 0.000 0.952
Cu 1a 0.505 0.000 0.975
Cu 1b 0.808 0.500 0.862
Cu 1b 0.799 0.500 0.485
Cu 1b 0.186 0.500 0.999
Cu 1a 0.147 0.000 0.890
Cu 1b 0.310 0.500 0.842
Cu 1b 0.314 0.500 0.464
Cu 1b 0.338 0.500 0.309
P 1b 0.059 0.500 0.910
P 1a 0.777 0.000 0.799
P 1b 0.539 0.500 0.672
P 1a 0.744 0.000 0.533
P 1b 0.905 0.500 0.379
P 1a 0.649 0.000 0.039
P 1b 0.438 0.500 0.935
P 1a 0.256 0.000 0.785
P 1b 0.037 0.500 0.639
P 1a 0.268 0.000 0.526
P 1b 0.465 0.500 0.407
P 1a 0.227 0.000 0.067
Na has 2 to 6 P at 2.85–3.43 Å; Li has 3 or 4 P at 2.42–2.84 Å; In has 0 to 4 P at 2.55–2.69 Å; Cu has 1 to 3 P at 2.24–2.39 Å; Cu–Cu contacts of 2.46–2.47 Å.
By those neighbours, the Na polyhedra share corners and edges with one another and form chains; the Li polyhedra share corners and edges with one another and form chains; the In polyhedra share corners with one another and form isolated groups and chains; the Cu polyhedra share corners with one another and form chains. All the bonds between cations and anions together form isolated groups and sheets.

A calculation below may use another cell or other axes, or relax the structure again.

## Charges and bonding of Na4Li4In5Cu5P6 in polymorph S25

It is one ordered structure, in space group Pm.

Bader's analysis divides space at the surfaces across which the electron density has no gradient, so that each nucleus has a basin. The basins were found in the density of all electrons, rebuilt from the projector-augmented waves, with the weights of Yu and Trinkle in critic2. The smooth valence density was then added up in them, since a grid can't resolve the cusps at the nuclei.

The cell has 48 atoms, and these vectors in Å, which fix the axes x, y and z and all fractional coordinates: a₁ = (0.0000, -3.9544, 0.0000); a₂ = (-14.5135, 0.0000, 0.0330); a₃ = (0.5284, 0.0000, -15.6450). The density is that of r²SCAN+rVV10 in VASP at 600 eV, on an 8×3×2 mesh of k-points, and is tabulated on a grid of 72×250×270 points.

```
       N       E                     dE             d eps       ncg     rms          rms(c)
DAV:   1    -0.511538870770E+03   -0.51154E+03   -0.92341E+00 17176   0.335E+01    0.894E+00
DAV:   2    -0.511549577658E+03   -0.10707E-01   -0.60718E+00 16096   0.433E+01    0.801E+00
DAV:   3    -0.511214582130E+03    0.33500E+00   -0.20606E+00 16688   0.212E+01    0.335E+00
DAV:   4    -0.511253698002E+03   -0.39116E-01   -0.73508E-01 16984   0.113E+01    0.313E+00
DAV:   5    -0.511265699884E+03   -0.12002E-01   -0.33465E-01 16424   0.615E+00    0.207E+00
DAV:   6    -0.511277980140E+03   -0.12280E-01   -0.11829E-01 18632   0.332E+00    0.111E+00
DAV:   7    -0.511280052491E+03   -0.20724E-02   -0.92682E-02 16008   0.371E+00    0.784E-01
DAV:   8    -0.511278661067E+03    0.13914E-02   -0.22950E-02 17128   0.177E+00    0.466E-01
DAV:   9    -0.511278598736E+03    0.62331E-04   -0.86139E-03 16352   0.860E-01    0.336E-01
DAV:  10    -0.511278492206E+03    0.10653E-03   -0.27195E-03 16792   0.492E-01    0.155E-01
DAV:  11    -0.511278450534E+03    0.41672E-04   -0.95294E-04 15512   0.305E-01    0.103E-01
DAV:  12    -0.511278438290E+03    0.12244E-04   -0.59896E-04 12368   0.267E-01    0.696E-02
DAV:  13    -0.511278390724E+03    0.47566E-04   -0.15197E-04 12280   0.126E-01    0.445E-02
DAV:  14    -0.511278382507E+03    0.82169E-05   -0.61984E-05  9496   0.117E-01
   1 F= -.51127838E+03 E0= -.51125834E+03  d E =-.400946E-01
```

This is critic2's table, with the atoms in order of atomic number. Volumes are in bohr³, each of 0.14818 Å³. The last column has the valence electrons in each basin, and the columns cp, ncp and mult, which label the sites, aren't used. Nor are Pop and Lap, the sums of the whole density and its Laplacian, which the cusps spoil.

```
* Integrated atomic properties
# Integrable properties 1 to 4
# Id   cp   ncp   Name  Z   mult     Volume            Pop             Lap          electrons
  1    1    1      Li   3   --   2.69071658E+01  2.12555439E+00 -1.74778853E-02  2.12578707E+00
  2    2    2      Li   3   --   2.82407339E+01  2.12784661E+00  1.59772386E-02  2.12670537E+00
  3    3    3      Li   3   --   2.80287617E+01  2.12195794E+00  1.54744141E-01  2.12135751E+00
  4    4    4      Li   3   --   2.16253445E+01  2.14320390E+00 -3.67558881E-01  2.14324248E+00
  5    5    5      Li   3   --   2.30931931E+01  2.14778124E+00  2.05184946E-01  2.14800128E+00
  6    6    6      Li   3   --   2.20060749E+01  2.14208867E+00  9.89451416E-05  2.14192788E+00
  7    7    7      Li   3   --   2.85069234E+01  2.12196990E+00  2.61295228E-02  2.12203674E+00
  8    8    8      Li   3   --   2.55609054E+01  2.14649553E+00  2.92176881E-03  2.14560812E+00
  9    9    9      Na   11  --   6.51529142E+01  1.02950692E+01 -2.90894341E-01  6.17954121E+00
  10   10   10     Na   11  --   6.56272233E+01  1.03632671E+01 -7.62588388E-03  6.17510458E+00
  11   11   11     Na   11  --   6.34022439E+01  1.01552213E+01 -3.83769997E-01  6.17847371E+00
  12   12   12     Na   11  --   6.41718636E+01  1.01731296E+01  1.79482912E-02  6.17401879E+00
  13   13   13     Na   11  --   6.38296502E+01  1.01837785E+01 -8.40242817E-02  6.18388868E+00
  14   14   14     Na   11  --   6.33761226E+01  1.02075142E+01  1.55047178E-01  6.18536283E+00
  15   15   15     Na   11  --   6.26447151E+01  1.01854604E+01 -1.26911078E-01  6.18127092E+00
  16   16   16     Na   11  --   6.84737695E+01  1.03137345E+01 -5.06698852E-02  6.17174345E+00
  17   17   17     P    15  --   1.79168410E+02  1.61604733E+01 -1.06554676E-02  6.19084197E+00
  18   18   18     P    15  --   1.93111285E+02  1.62315350E+01 -7.45321447E-01  6.10840021E+00
  19   19   19     P    15  --   2.49127800E+02  1.65014060E+01 -6.27694762E-02  6.54705379E+00
  20   20   20     P    15  --   2.24158920E+02  1.73448611E+01  4.60702613E-01  6.37952190E+00
  21   21   21     P    15  --   1.92797165E+02  1.61301808E+01 -3.86852487E-02  6.21983320E+00
  22   22   22     P    15  --   1.59879970E+02  1.59720423E+01  1.71781328E-01  5.98978987E+00
  23   23   23     P    15  --   1.94273601E+02  1.62290328E+01 -1.93303613E-02  6.37755637E+00
  24   24   24     P    15  --   1.73815048E+02  1.70251253E+01  1.76985084E-01  6.22477809E+00
  25   25   25     P    15  --   2.56039296E+02  1.64918537E+01 -1.68363965E-01  6.55064516E+00
  26   26   26     P    15  --   1.88093147E+02  1.74629496E+01 -1.90568165E-01  6.23985837E+00
  27   27   27     P    15  --   2.00565466E+02  1.67534928E+01  5.53156338E-02  6.13885125E+00
  28   28   28     P    15  --   1.90712271E+02  1.64543110E+01 -5.30517074E-01  6.36693612E+00
  29   29   29     Cu   29  --   1.01470055E+02  2.87451692E+01 -7.66195140E-02  1.09442186E+01
  30   30   30     Cu   29  --   9.74721690E+01  3.16287883E+01  4.61125505E-01  1.09490278E+01
  31   31   31     Cu   29  --   1.30361872E+02  3.11411719E+01  1.58871973E-01  1.10891709E+01
  32   32   32     Cu   29  --   1.08813399E+02  2.96013903E+01 -5.90561275E-02  1.10126844E+01
  33   33   33     Cu   29  --   1.27619965E+02  3.02173213E+01  4.70777279E-01  1.10798417E+01
  34   34   34     Cu   29  --   1.01541851E+02  2.84185967E+01 -3.12197791E-03  1.09718171E+01
  35   35   35     Cu   29  --   9.77621412E+01  2.98858684E+01  1.20631657E-01  1.09450424E+01
  36   36   36     Cu   29  --   1.08622956E+02  2.79743402E+01 -4.26328245E-02  1.10088605E+01
  37   37   37     Cu   29  --   1.03195756E+02  2.80722735E+01  2.28054805E-02  1.09748628E+01
  38   38   38     Cu   29  --   1.14171802E+02  2.81545782E+01 -6.83095247E-02  1.12432955E+01
  39   39   39     In   49  --   1.47039018E+02  4.76551236E+01 -9.47219827E-02  1.22823922E+01
  40   40   40     In   49  --   2.15920410E+02  4.80363567E+01 -8.36944462E-02  1.33528292E+01
  41   41   41     In   49  --   2.18311164E+02  4.80262409E+01 -6.55159764E-02  1.29474554E+01
  42   42   42     In   49  --   1.80035119E+02  4.74849785E+01 -1.08704102E-01  1.29417275E+01
  43   43   43     In   49  --   2.02220388E+02  4.75757532E+01 -2.85934331E-01  1.28055070E+01
  44   44   44     In   49  --   1.59399858E+02  4.71485387E+01  1.79247057E-01  1.27760805E+01
  45   45   45     In   49  --   1.44817301E+02  7.14940648E+01 -2.06496966E-01  1.23729277E+01
  46   46   46     In   49  --   1.88799711E+02  4.89010135E+01  9.31129145E-01  1.29022684E+01
  47   47   47     In   49  --   2.04071938E+02  6.03512152E+01  5.19519017E-01  1.30373112E+01
  48   48   48     In   49  --   1.84865798E+02  5.35470358E+01 -1.16992596E-01  1.25245409E+01
------------------------------------------------------------------------------------------------
  Sum                            6.05890265E+03  1.11177116E+03 -1.15347509E-10  3.79999999E+02
```

critic2 took 13.9 s, reading the grids included, with 16 threads (AMD EPYC).

The basins hold 380.000 of the cell's 380 valence electrons, and fill 897.84 of its 897.84 Å³. An atom's charge is the valence count that the calculation gives it, less the electrons N in its basin. Its radius is that of a sphere of the basin's volume.

| Site | Atoms | Fractional position | Valence | N | Charge (e) | Volume (Å³) | Radius (Å) |
| --- | --- | --- | --- | --- | --- | --- | --- |
| Na1 | 1 | 0.500 0.832 0.668 | 7 | 6.179 | +0.821 | 9.65 | 1.32 |
| Na2 | 1 | 0.000 0.973 0.792 | 7 | 6.175 | +0.825 | 9.72 | 1.32 |
| Na3 | 1 | 0.000 0.947 0.524 | 7 | 6.178 | +0.822 | 9.40 | 1.31 |
| Na4 | 1 | 0.500 0.620 0.861 | 7 | 6.174 | +0.826 | 9.51 | 1.31 |
| Na5 | 1 | 0.500 0.334 0.656 | 7 | 6.184 | +0.816 | 9.46 | 1.31 |
| Na6 | 1 | 0.000 0.457 0.788 | 7 | 6.185 | +0.815 | 9.39 | 1.31 |
| Na7 | 1 | 0.000 0.467 0.540 | 7 | 6.181 | +0.819 | 9.28 | 1.30 |
| Na8 | 1 | 0.500 0.143 0.188 | 7 | 6.172 | +0.828 | 10.15 | 1.34 |
| Li1 | 1 | 0.000 0.782 0.377 | 3 | 2.126 | +0.874 | 3.99 | 0.98 |
| Li2 | 1 | 0.500 0.548 0.073 | 3 | 2.127 | +0.873 | 4.18 | 1.00 |
| Li3 | 1 | 0.500 0.623 0.511 | 3 | 2.121 | +0.879 | 4.15 | 1.00 |
| Li4 | 1 | 0.000 0.329 0.943 | 3 | 2.143 | +0.857 | 3.20 | 0.91 |
| Li5 | 1 | 0.000 0.063 0.020 | 3 | 2.148 | +0.852 | 3.42 | 0.93 |
| Li6 | 1 | 0.500 0.142 0.778 | 3 | 2.142 | +0.858 | 3.26 | 0.92 |
| Li7 | 1 | 0.500 0.139 0.498 | 3 | 2.122 | +0.878 | 4.22 | 1.00 |
| Li8 | 1 | 0.500 0.344 0.066 | 3 | 2.146 | +0.854 | 3.79 | 0.97 |
| In1 | 1 | 0.000 0.651 0.673 | 13 | 12.282 | +0.718 | 21.79 | 1.73 |
| In2 | 1 | 0.000 0.943 0.151 | 13 | 13.353 | -0.353 | 32.00 | 1.97 |
| In3 | 1 | 0.000 0.663 0.208 | 13 | 12.947 | +0.053 | 32.35 | 1.98 |
| In4 | 1 | 0.500 0.813 0.227 | 13 | 12.942 | +0.058 | 26.68 | 1.85 |
| In5 | 1 | 0.000 0.013 0.327 | 13 | 12.806 | +0.194 | 29.97 | 1.93 |
| In6 | 1 | 0.500 0.911 0.006 | 13 | 12.776 | +0.224 | 23.62 | 1.78 |
| In7 | 1 | 0.000 0.148 0.644 | 13 | 12.373 | +0.627 | 21.46 | 1.72 |
| In8 | 1 | 0.000 0.216 0.360 | 13 | 12.902 | +0.098 | 27.98 | 1.88 |
| In9 | 1 | 0.000 0.337 0.200 | 13 | 13.037 | -0.037 | 30.24 | 1.93 |
| In10 | 1 | 0.000 0.504 0.310 | 13 | 12.524 | +0.476 | 27.39 | 1.87 |
| Cu1 | 1 | 0.500 0.726 0.030 | 11 | 10.944 | +0.056 | 15.04 | 1.53 |
| Cu2 | 1 | 0.000 0.781 0.952 | 11 | 10.949 | +0.051 | 14.44 | 1.51 |
| Cu3 | 1 | 0.000 0.505 0.975 | 11 | 11.089 | -0.089 | 19.32 | 1.66 |
| Cu4 | 1 | 0.500 0.808 0.862 | 11 | 11.013 | -0.013 | 16.12 | 1.57 |
| Cu5 | 1 | 0.500 0.799 0.485 | 11 | 11.080 | -0.080 | 18.91 | 1.65 |
| Cu6 | 1 | 0.500 0.186 0.999 | 11 | 10.972 | +0.028 | 15.05 | 1.53 |
| Cu7 | 1 | 0.000 0.147 0.890 | 11 | 10.945 | +0.055 | 14.49 | 1.51 |
| Cu8 | 1 | 0.500 0.310 0.842 | 11 | 11.009 | -0.009 | 16.10 | 1.57 |
| Cu9 | 1 | 0.500 0.314 0.464 | 11 | 10.975 | +0.025 | 15.29 | 1.54 |
| Cu10 | 1 | 0.500 0.338 0.309 | 11 | 11.243 | -0.243 | 16.92 | 1.59 |
| P1 | 1 | 0.500 0.059 0.910 | 5 | 6.191 | -1.191 | 26.55 | 1.85 |
| P2 | 1 | 0.000 0.777 0.799 | 5 | 6.108 | -1.108 | 28.62 | 1.90 |
| P3 | 1 | 0.500 0.539 0.672 | 5 | 6.547 | -1.547 | 36.92 | 2.07 |
| P4 | 1 | 0.000 0.744 0.533 | 5 | 6.380 | -1.380 | 33.22 | 1.99 |
| P5 | 1 | 0.500 0.905 0.379 | 5 | 6.220 | -1.220 | 28.57 | 1.90 |
| P6 | 1 | 0.000 0.649 0.039 | 5 | 5.990 | -0.990 | 23.69 | 1.78 |
| P7 | 1 | 0.500 0.438 0.935 | 5 | 6.378 | -1.378 | 28.79 | 1.90 |
| P8 | 1 | 0.000 0.256 0.785 | 5 | 6.225 | -1.225 | 25.76 | 1.83 |
| P9 | 1 | 0.500 0.037 0.639 | 5 | 6.551 | -1.551 | 37.94 | 2.08 |
| P10 | 1 | 0.000 0.268 0.526 | 5 | 6.240 | -1.240 | 27.87 | 1.88 |
| P11 | 1 | 0.500 0.465 0.407 | 5 | 6.139 | -1.139 | 29.72 | 1.92 |
| P12 | 1 | 0.000 0.227 0.067 | 5 | 6.367 | -1.367 | 28.26 | 1.89 |

For an error bar the charges were found again in r²SCAN with lighter settings: 500 eV, a 6×2×2 mesh, a grid of 60×200×216 points and no rVV10.

```
* Integrated atomic properties
# Integrable properties 1 to 4
# Id   cp   ncp   Name  Z   mult     Volume            Pop             Lap          electrons
  1    1    1      Li   3   --   2.71284365E+01  2.12631645E+00 -3.50292050E-02  2.12720241E+00
  2    2    2      Li   3   --   2.84281718E+01  2.12725185E+00 -8.98375003E-02  2.12718827E+00
  3    3    3      Li   3   --   2.82800179E+01  2.12176026E+00 -2.01002988E-02  2.12257985E+00
  4    4    4      Li   3   --   2.17247460E+01  2.14450303E+00  1.78087254E-01  2.14354450E+00
  5    5    5      Li   3   --   2.32048899E+01  2.14699991E+00 -9.46258256E-02  2.14784662E+00
  6    6    6      Li   3   --   2.21195661E+01  2.14351847E+00 -2.88772867E-02  2.14257328E+00
  7    7    7      Li   3   --   2.86159627E+01  2.12222930E+00 -1.47804442E-02  2.12203887E+00
  8    8    8      Li   3   --   2.57690731E+01  2.14758474E+00  3.60103697E-01  2.14610481E+00
  9    9    9      Na   11  --   6.52303839E+01  1.02223948E+01 -1.31974961E-01  6.17831099E+00
  10   10   10     Na   11  --   6.57018831E+01  1.01520009E+01  2.58149916E-02  6.17374582E+00
  11   11   11     Na   11  --   6.35265056E+01  1.01079462E+01  2.37010845E-01  6.17798619E+00
  12   12   12     Na   11  --   6.41525029E+01  1.10346178E+01  9.78487109E-02  6.17248805E+00
  13   13   13     Na   11  --   6.38846529E+01  1.01860036E+01  1.59221257E+00  6.18269439E+00
  14   14   14     Na   11  --   6.35252388E+01  1.01502079E+01  5.17473918E-02  6.18474256E+00
  15   15   15     Na   11  --   6.27888198E+01  1.00340463E+01 -6.06510066E-01  6.18038965E+00
  16   16   16     Na   11  --   6.84760500E+01  1.00909738E+01  3.12154316E-01  6.16973645E+00
  17   17   17     P    15  --   1.78887685E+02  1.60048197E+01  6.82530555E-01  6.19266764E+00
  18   18   18     P    15  --   1.92701160E+02  1.57618515E+01 -9.64146261E-02  6.10416130E+00
  19   19   19     P    15  --   2.49076760E+02  1.75541187E+01 -4.18689691E-01  6.55057209E+00
  20   20   20     P    15  --   2.24346222E+02  1.72749285E+01 -1.74827426E-01  6.38561199E+00
  21   21   21     P    15  --   1.92735573E+02  1.88090034E+01  1.57706187E-01  6.21982405E+00
  22   22   22     P    15  --   1.59631699E+02  1.57446968E+01 -4.22321350E-01  5.98952856E+00
  23   23   23     P    15  --   1.94073491E+02  1.65194649E+01  3.81953152E-01  6.37696696E+00
  24   24   24     P    15  --   1.73779532E+02  1.60459550E+01 -2.53543671E-01  6.22737157E+00
  25   25   25     P    15  --   2.55804107E+02  1.66438259E+01  2.80719711E-02  6.55054971E+00
  26   26   26     P    15  --   1.87815736E+02  1.58600890E+01  9.52184099E-01  6.24056977E+00
  27   27   27     P    15  --   2.00327777E+02  1.93732478E+01  9.07376902E-01  6.13976548E+00
  28   28   28     P    15  --   1.90365190E+02  1.60427807E+01 -2.30896343E-01  6.36627141E+00
  29   29   29     Cu   29  --   1.01693623E+02  2.84913306E+01 -5.28691811E-02  1.09452808E+01
  30   30   30     Cu   29  --   9.78945949E+01  2.87827555E+01 -3.34570696E-02  1.09535648E+01
  31   31   31     Cu   29  --   1.30347238E+02  2.84210871E+01 -1.08739609E-01  1.10890439E+01
  32   32   32     Cu   29  --   1.09249067E+02  2.81869044E+01 -1.56911369E-01  1.10178314E+01
  33   33   33     Cu   29  --   1.27645351E+02  2.90552726E+01  1.05057778E-02  1.10796865E+01
  34   34   34     Cu   29  --   1.01508719E+02  3.06448462E+01 -8.37850286E-02  1.09685446E+01
  35   35   35     Cu   29  --   9.77559676E+01  2.82139973E+01 -1.60359604E-01  1.09421004E+01
  36   36   36     Cu   29  --   1.08709978E+02  4.83821252E+01 -2.91402078E+00  1.10095729E+01
  37   37   37     Cu   29  --   1.03474025E+02  3.00703873E+01  1.55924575E-01  1.09808117E+01
  38   38   38     Cu   29  --   1.14731605E+02  2.85875367E+01 -1.45184271E-01  1.12375219E+01
  39   39   39     In   49  --   1.47010636E+02  4.67849306E+01  1.10818015E-01  1.22848300E+01
  40   40   40     In   49  --   2.15178986E+02  4.72357480E+01 -2.98578166E-01  1.33375216E+01
  41   41   41     In   49  --   2.18738099E+02  4.77045902E+01  6.73852082E-01  1.29621407E+01
  42   42   42     In   49  --   1.79417413E+02  4.90401942E+01  2.67856276E-01  1.29280742E+01
  43   43   43     In   49  --   2.02373344E+02  4.69974067E+01  1.47229933E+00  1.28127844E+01
  44   44   44     In   49  --   1.59770040E+02  5.37490713E+01  5.29474878E-01  1.27858926E+01
  45   45   45     In   49  --   1.44784807E+02  4.70178200E+01  5.55123508E-01  1.23731019E+01
  46   46   46     In   49  --   1.88233124E+02  6.02840595E+01 -3.12044108E+00  1.28904907E+01
  47   47   47     In   49  --   2.03044608E+02  4.85124769E+01  4.77933863E-01  1.30243915E+01
  48   48   48     In   49  --   1.85239596E+02  7.21733889E+01 -5.25816093E-01  1.25337944E+01
------------------------------------------------------------------------------------------------
  Sum                            6.05890265E+03  1.12902907E+03 -6.09439166E-11  3.80000014E+02
```

critic2 took 8.0 s, reading the grids included, with 16 threads (AMD EPYC).

The error bar is the size of the change in each element's mean. It covers the settings, but neither the functional nor the choice of how to divide space.

| Element | First run (e) | Lighter settings (e) | ± |
| --- | --- | --- | --- |
| Na | +0.821 | +0.823 | 0.001 |
| Li | +0.866 | +0.865 | 0.001 |
| In | +0.206 | +0.207 | 0.001 |
| Cu | -0.022 | -0.022 | 0.001 |
| P | -1.278 | -1.279 | 0.001 |

Hirshfeld's rule divides space otherwise. It shares the density at each point among the atoms in proportion to their free, neutral densities, and usually gives smaller charges. Here it was applied to the smooth valence density of the first run.

```
* Integrated atomic properties
# Integrable properties 1 to 4
# Id   cp   ncp   Name  Z   mult     Volume            Pop             Lap          electrons
  1    1    1      Li   3   --   9.13404516E+01  2.94962473E+00  1.14406327E+00  2.91797410E+00
  2    2    2      Li   3   --   9.26915184E+01  2.93993018E+00  1.15305435E+00  2.90795727E+00
  3    3    3      Li   3   --   9.89877503E+01  2.93127536E+00  1.09108607E+00  2.90419931E+00
  4    4    4      Li   3   --   6.21614501E+01  3.00291991E+00  1.32889229E+00  2.96471005E+00
  5    5    5      Li   3   --   7.17222791E+01  3.00677303E+00  1.24543693E+00  2.96620646E+00
  6    6    6      Li   3   --   6.52094653E+01  2.99126236E+00  1.27904461E+00  2.94895887E+00
  7    7    7      Li   3   --   9.10026815E+01  2.94499144E+00  1.12929866E+00  2.91484308E+00
  8    8    8      Li   3   --   8.13754210E+01  2.97468424E+00  1.06755931E+00  2.94318984E+00
  9    9    9      Na   11  --   1.20952174E+02  1.09586479E+01  6.57293590E-01  6.83258760E+00
  10   10   10     Na   11  --   1.19732040E+02  1.10286015E+01  6.27151329E-01  6.83247967E+00
  11   11   11     Na   11  --   1.18930850E+02  1.08247987E+01  5.54731079E-01  6.83931937E+00
  12   12   12     Na   11  --   1.12750402E+02  1.08530070E+01  8.40701513E-01  6.84212920E+00
  13   13   13     Na   11  --   1.13823134E+02  1.08385892E+01  6.11003285E-01  6.82865599E+00
  14   14   14     Na   11  --   1.13893658E+02  1.08692791E+01  6.30816089E-01  6.83743576E+00
  15   15   15     Na   11  --   1.15626759E+02  1.08539237E+01  5.27574048E-01  6.84135392E+00
  16   16   16     Na   11  --   1.26092356E+02  1.10001575E+01  6.21989033E-01  6.84860714E+00
  17   17   17     P    15  --   1.29488331E+02  1.52268161E+01  2.92905347E-01  5.27223144E+00
  18   18   18     P    15  --   1.35811203E+02  1.54165011E+01  5.53118648E-01  5.29707744E+00
  19   19   19     P    15  --   1.55119982E+02  1.52767766E+01 -6.55585982E-01  5.33121984E+00
  20   20   20     P    15  --   1.42268862E+02  1.62720180E+01  1.62602649E-02  5.32096627E+00
  21   21   21     P    15  --   1.36931475E+02  1.51513293E+01 -1.64824981E-01  5.24912838E+00
  22   22   22     P    15  --   1.22760124E+02  1.52365618E+01  8.58345130E-01  5.26210616E+00
  23   23   23     P    15  --   1.31141279E+02  1.51529407E+01  2.83872470E-01  5.32198917E+00
  24   24   24     P    15  --   1.24831124E+02  1.60601887E+01  3.65344522E-01  5.27387079E+00
  25   25   25     P    15  --   1.56116389E+02  1.52373050E+01 -6.78624973E-01  5.30776004E+00
  26   26   26     P    15  --   1.31579288E+02  1.64873850E+01  1.60730980E-01  5.27235119E+00
  27   27   27     P    15  --   1.39927285E+02  1.58804799E+01  1.43879249E-01  5.26934225E+00
  28   28   28     P    15  --   1.31290335E+02  1.53651139E+01  3.07917789E-02  5.29737585E+00
  29   29   29     Cu   29  --   9.95752846E+01  2.87142862E+01 -1.11988236E+00  1.09197392E+01
  30   30   30     Cu   29  --   9.53963125E+01  3.16132658E+01 -9.09109334E-01  1.09370242E+01
  31   31   31     Cu   29  --   1.09797888E+02  3.09375720E+01 -1.87560297E+00  1.09029553E+01
  32   32   32     Cu   29  --   1.02376529E+02  2.95155439E+01 -1.19710996E+00  1.09323530E+01
  33   33   33     Cu   29  --   1.11340690E+02  3.00468527E+01 -1.78750121E+00  1.09256043E+01
  34   34   34     Cu   29  --   9.58362319E+01  2.83086919E+01 -1.68812629E+00  1.08790605E+01
  35   35   35     Cu   29  --   9.39117262E+01  2.98106863E+01 -1.53835173E+00  1.08877406E+01
  36   36   36     Cu   29  --   1.00749408E+02  2.78413164E+01 -1.67071186E+00  1.08930045E+01
  37   37   37     Cu   29  --   9.90910786E+01  2.80133702E+01 -1.41146316E+00  1.09246587E+01
  38   38   38     Cu   29  --   1.01094717E+02  2.78894245E+01 -1.07348643E+00  1.09807242E+01
  39   39   39     In   49  --   1.71389335E+02  4.81520032E+01 -3.17792932E-01  1.27935435E+01
  40   40   40     In   49  --   1.87135906E+02  4.77007890E+01 -2.36463719E-01  1.30247638E+01
  41   41   41     In   49  --   2.00997583E+02  4.80023318E+01 -2.11494415E-01  1.29311128E+01
  42   42   42     In   49  --   1.77405347E+02  4.74965048E+01 -1.31787679E-01  1.29596165E+01
  43   43   43     In   49  --   1.92505509E+02  4.76675766E+01 -2.43162093E-01  1.29047929E+01
  44   44   44     In   49  --   1.65649410E+02  4.73111169E+01  2.92481256E-01  1.29472923E+01
  45   45   45     In   49  --   1.63572741E+02  7.19067381E+01 -5.80142236E-01  1.28088230E+01
  46   46   46     In   49  --   1.78858415E+02  4.89564580E+01  1.39022059E-01  1.29652904E+01
  47   47   47     In   49  --   1.82409279E+02  6.02700802E+01 -1.13880928E-01  1.29690579E+01
  48   48   48     In   49  --   1.96251198E+02  5.38846652E+01 -4.13419130E-02  1.28668145E+01
------------------------------------------------------------------------------------------------
  Sum                            6.05890265E+03  1.11177116E+03 -1.07421211E-10  3.79999999E+02
```

critic2 took 49.5 s, reading the grids included, with 16 threads (AMD EPYC).

| Element | Valence | Mean N | Hirshfeld charge (e) | Bader charge (e) |
| --- | --- | --- | --- | --- |
| Na | 7 | 6.838 | +0.162 | +0.821 |
| Li | 3 | 2.934 | +0.066 | +0.866 |
| In | 13 | 12.917 | +0.083 | +0.206 |
| Cu | 11 | 10.918 | +0.082 | -0.022 |
| P | 5 | 5.290 | -0.290 | -1.278 |

The nominal charges are oxidation states that were assumed with the composition, and not calculated, so they need not be this structure's. Against them the mean Bader charges are Na +0.82 for +1 (82%), Li +0.87 for +1 (87%), In +0.21 for +1 (21%), Cu -0.02 for +1 (the opposite sign) and P -1.28 for -3 (43%).

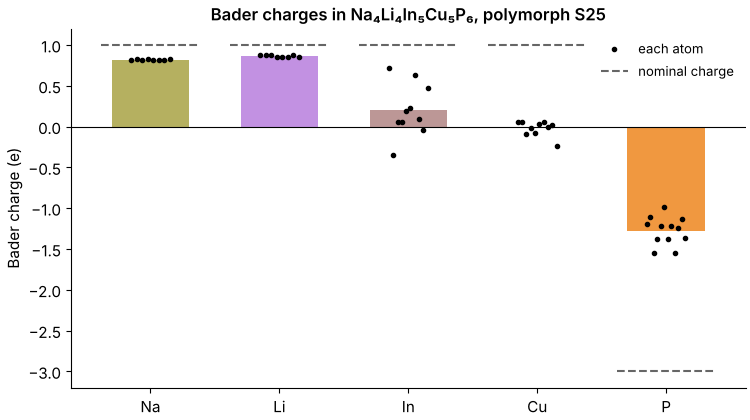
The Bader charge of each atom (dots) and each element's mean (bars), with the assumed nominal charges (dashed).

Neighbours are pairs with no third atom in the sphere that they span, and within 1.2 times either atom's nearest distance, with each distance scaled by the two covalent radii. A contact with under a fifth of the density of the densest one between the same elements is left out, as is one whose line dips twice. Along each pair's straight line the density of all electrons was interpolated, and its least value found. That lies close to the bond critical point of an unbent bond. It is low where closed shells touch, and higher where electrons are shared. Its place divides the distance into two radii.

| Pair | Distance (Å) | In the cell | Least density (e/Å³) | First radius (Å) | Second radius (Å) |
| --- | --- | --- | --- | --- | --- |
| Cu4–P2 | 2.244 | 2 | 0.570 | 1.08 | 1.17 |
| Cu5–P4 | 2.271 | 2 | 0.545 | 1.07 | 1.20 |
| Cu6–P1 | 2.277 | 1 | 0.530 | 1.09 | 1.18 |
| Cu3–P7 | 2.279 | 2 | 0.537 | 1.07 | 1.21 |
| Cu1–P6 | 2.280 | 2 | 0.538 | 1.07 | 1.21 |
| Cu3–P6 | 2.286 | 1 | 0.535 | 1.07 | 1.21 |
| Cu5–P5 | 2.299 | 1 | 0.513 | 1.08 | 1.22 |
| Cu8–P8 | 2.300 | 2 | 0.511 | 1.08 | 1.22 |
| Cu6–P12 | 2.311 | 2 | 0.504 | 1.09 | 1.22 |
| Cu8–P7 | 2.312 | 1 | 0.510 | 1.09 | 1.23 |
| Cu9–P10 | 2.312 | 2 | 0.499 | 1.09 | 1.23 |
| Cu7–P8 | 2.323 | 1 | 0.490 | 1.09 | 1.23 |
| Cu10–P11 | 2.355 | 1 | 0.459 | 1.11 | 1.25 |
| Cu7–P1 | 2.382 | 2 | 0.444 | 1.12 | 1.26 |
| Cu9–P11 | 2.389 | 1 | 0.437 | 1.12 | 1.27 |
| Cu2–P6 | 2.394 | 1 | 0.428 | 1.13 | 1.27 |
| Cu2–P2 | 2.395 | 1 | 0.424 | 1.13 | 1.27 |
| In7–P9 | 2.550 | 2 | 0.434 | 1.25 | 1.30 |
| In1–P3 | 2.555 | 2 | 0.429 | 1.25 | 1.30 |
| In9–P12 | 2.571 | 1 | 0.418 | 1.26 | 1.31 |
| In10–P11 | 2.572 | 2 | 0.422 | 1.26 | 1.31 |
| In7–P10 | 2.581 | 1 | 0.419 | 1.26 | 1.32 |
| In1–P4 | 2.624 | 1 | 0.388 | 1.26 | 1.36 |
| In1–P2 | 2.640 | 1 | 0.378 | 1.27 | 1.37 |
| In3–P6 | 2.650 | 1 | 0.368 | 1.27 | 1.38 |
| In7–P8 | 2.657 | 1 | 0.371 | 1.28 | 1.38 |
| In6–P1 | 2.667 | 1 | 0.358 | 1.28 | 1.39 |
| In5–P5 | 2.671 | 2 | 0.356 | 1.28 | 1.39 |
| In8–P10 | 2.672 | 1 | 0.332 | 1.28 | 1.39 |
| In4–P5 | 2.686 | 1 | 0.346 | 1.29 | 1.40 |
| Cu10–Cu9 | 2.464 | 1 | 0.311 | 1.23 | 1.23 |
| Cu1–Cu2 | 2.467 | 2 | 0.315 | 1.23 | 1.23 |
| Cu2–Cu4 | 2.470 | 2 | 0.317 | 1.24 | 1.24 |
| Cu6–Cu7 | 2.664 | 2 | 0.234 | 1.36 | 1.31 |
| Cu1–Cu4 | 2.921 | 1 | 0.176 | 1.46 | 1.46 |
| In10–In3 | 2.847 | 1 | 0.297 | 1.42 | 1.42 |
| In2–In5 | 2.911 | 1 | 0.268 | 1.46 | 1.46 |
| In10–In9 | 2.936 | 1 | 0.236 | 1.44 | 1.50 |
| In3–In4 | 2.953 | 2 | 0.238 | 1.48 | 1.48 |
| In5–In8 | 2.964 | 1 | 0.252 | 1.48 | 1.48 |
| In2–In4 | 3.005 | 2 | 0.217 | 1.50 | 1.50 |
| In2–In6 | 3.034 | 2 | 0.209 | 1.55 | 1.49 |
| In8–In9 | 3.121 | 1 | 0.193 | 1.59 | 1.53 |
| In9–Cu10 | 2.616 | 2 | 0.303 | 1.36 | 1.26 |
| In6–Cu4 | 2.658 | 1 | 0.281 | 1.38 | 1.28 |
| In6–Cu1 | 2.722 | 1 | 0.258 | 1.44 | 1.28 |
| In8–Cu10 | 2.796 | 2 | 0.236 | 1.45 | 1.34 |
| In6–Cu2 | 2.835 | 2 | 0.225 | 1.47 | 1.36 |
| In8–Cu9 | 2.903 | 2 | 0.199 | 1.48 | 1.42 |
| In10–Cu10 | 3.118 | 2 | 0.157 | 1.62 | 1.50 |
| In4–Cu1 | 3.301 | 1 | 0.091 | 1.75 | 1.55 |
| Li6–P1 | 2.421 | 1 | 0.140 | 0.80 | 1.62 |
| Li5–P12 | 2.463 | 1 | 0.131 | 0.81 | 1.65 |
| Li4–P12 | 2.487 | 1 | 0.130 | 0.82 | 1.67 |
| Li8–P7 | 2.507 | 1 | 0.130 | 0.83 | 1.68 |
| Li1–P4 | 2.525 | 1 | 0.119 | 0.83 | 1.69 |
| Li2–P6 | 2.527 | 2 | 0.118 | 0.83 | 1.69 |
| Li4–P7 | 2.540 | 2 | 0.120 | 0.84 | 1.70 |
| Li6–P8 | 2.583 | 2 | 0.112 | 0.85 | 1.73 |
| Li6–P9 | 2.607 | 1 | 0.112 | 0.83 | 1.77 |
| Li8–P12 | 2.612 | 2 | 0.110 | 0.84 | 1.78 |
| Li5–P1 | 2.624 | 2 | 0.109 | 0.84 | 1.78 |
| Li2–P7 | 2.647 | 1 | 0.104 | 0.85 | 1.80 |
| Li3–P4 | 2.659 | 2 | 0.096 | 0.85 | 1.81 |
| Li1–P5 | 2.664 | 2 | 0.092 | 0.85 | 1.81 |
| Li4–P8 | 2.665 | 1 | 0.097 | 0.85 | 1.81 |
| Li7–P9 | 2.705 | 1 | 0.098 | 0.87 | 1.84 |
| Li7–P10 | 2.740 | 2 | 0.089 | 0.88 | 1.86 |
| Li3–P11 | 2.759 | 1 | 0.077 | 0.88 | 1.88 |
| Li3–P3 | 2.837 | 1 | 0.075 | 0.88 | 1.96 |
| Li5–Cu7 | 2.417 | 1 | 0.116 | 0.85 | 1.57 |
| Li8–Cu6 | 2.485 | 1 | 0.109 | 0.84 | 1.64 |
| Li4–Cu8 | 2.540 | 2 | 0.100 | 0.86 | 1.68 |
| Li2–Cu3 | 2.573 | 2 | 0.100 | 0.87 | 1.70 |
| Li4–Cu3 | 2.582 | 1 | 0.101 | 0.88 | 1.70 |
| Li3–Cu5 | 2.601 | 1 | 0.091 | 0.88 | 1.72 |
| Li1–Cu5 | 2.607 | 2 | 0.095 | 0.89 | 1.72 |
| Li6–Cu8 | 2.612 | 1 | 0.093 | 0.89 | 1.72 |
| Li7–Cu9 | 2.613 | 1 | 0.090 | 0.89 | 1.72 |
| Li6–Cu7 | 2.637 | 2 | 0.095 | 0.90 | 1.74 |
| Li2–Cu1 | 2.693 | 1 | 0.090 | 0.89 | 1.80 |
| Li5–Cu6 | 2.695 | 2 | 0.094 | 0.89 | 1.81 |
| Li4–Cu7 | 2.742 | 1 | 0.073 | 0.93 | 1.81 |
| Li4–Cu6 | 3.019 | 2 | 0.075 | 0.97 | 2.05 |
| Na2–P2 | 2.846 | 1 | 0.103 | 1.14 | 1.71 |
| Na7–P11 | 2.861 | 2 | 0.093 | 1.14 | 1.72 |
| Na7–P10 | 2.893 | 1 | 0.091 | 1.16 | 1.74 |
| Na6–P8 | 2.916 | 1 | 0.091 | 1.14 | 1.78 |
| Na4–P7 | 2.919 | 1 | 0.094 | 1.14 | 1.78 |
| Na3–P9 | 2.946 | 2 | 0.083 | 1.15 | 1.80 |
| Na2–P1 | 2.950 | 2 | 0.085 | 1.15 | 1.80 |
| Na3–P4 | 2.958 | 1 | 0.089 | 1.15 | 1.80 |
| Na6–P3 | 2.964 | 2 | 0.084 | 1.16 | 1.81 |
| Na5–P10 | 2.971 | 2 | 0.082 | 1.16 | 1.81 |
| Na5–P3 | 2.979 | 1 | 0.084 | 1.16 | 1.82 |
| Na1–P2 | 2.982 | 2 | 0.081 | 1.16 | 1.82 |
| Na8–P12 | 3.019 | 2 | 0.075 | 1.18 | 1.84 |
| Na7–P3 | 3.022 | 2 | 0.076 | 1.18 | 1.84 |
| Na1–P9 | 3.029 | 1 | 0.074 | 1.18 | 1.85 |
| Na6–P7 | 3.049 | 2 | 0.075 | 1.19 | 1.86 |
| Na3–P5 | 3.055 | 2 | 0.071 | 1.19 | 1.86 |
| Na5–P8 | 3.068 | 2 | 0.073 | 1.20 | 1.87 |
| Na1–P4 | 3.128 | 2 | 0.070 | 1.19 | 1.94 |
| Na4–P3 | 3.152 | 1 | 0.066 | 1.20 | 1.95 |
| Na2–P9 | 3.266 | 2 | 0.050 | 1.24 | 2.02 |
| Li5–In2 | 2.733 | 1 | 0.100 | 0.87 | 1.86 |
| Li8–In9 | 2.886 | 2 | 0.071 | 0.92 | 1.96 |
| Li6–In7 | 2.889 | 2 | 0.076 | 0.92 | 1.96 |
| Li5–In6 | 2.968 | 2 | 0.071 | 0.95 | 2.02 |
| Li7–In7 | 3.018 | 2 | 0.064 | 0.94 | 2.08 |
| Li1–In3 | 3.099 | 1 | 0.052 | 0.96 | 2.14 |
| Li1–In4 | 3.111 | 2 | 0.055 | 0.96 | 2.15 |
| Li7–In8 | 3.156 | 2 | 0.056 | 0.98 | 2.18 |
| Li3–In1 | 3.236 | 2 | 0.054 | 0.97 | 2.27 |
| Na4–Cu4 | 2.716 | 1 | 0.089 | 1.17 | 1.55 |
| Na1–Cu5 | 2.885 | 1 | 0.074 | 1.21 | 1.67 |
| Na2–Cu7 | 2.909 | 1 | 0.075 | 1.19 | 1.72 |
| Na5–Cu8 | 2.951 | 1 | 0.070 | 1.21 | 1.74 |
| Na3–Cu5 | 2.972 | 2 | 0.070 | 1.22 | 1.75 |
| Na6–Cu3 | 2.978 | 1 | 0.069 | 1.22 | 1.76 |
| Na4–Cu1 | 2.999 | 1 | 0.057 | 1.23 | 1.77 |
| Na5–Cu9 | 3.003 | 1 | 0.070 | 1.20 | 1.80 |
| Na8–Cu6 | 3.043 | 1 | 0.062 | 1.22 | 1.83 |
| Na6–Cu8 | 3.050 | 2 | 0.064 | 1.22 | 1.83 |
| Na1–Cu4 | 3.072 | 1 | 0.066 | 1.23 | 1.84 |
| Na7–Cu9 | 3.167 | 2 | 0.060 | 1.24 | 1.93 |
| Na4–Cu3 | 3.174 | 2 | 0.056 | 1.27 | 1.90 |
| Na2–Cu4 | 3.321 | 2 | 0.051 | 1.30 | 2.03 |
| Na4–Cu2 | 3.335 | 2 | 0.052 | 1.30 | 2.03 |
| Na8–Cu10 | 3.345 | 1 | 0.050 | 1.27 | 2.07 |
| Li4–Li8 | 2.758 | 2 | 0.063 | 1.05 | 1.71 |
| Li2–Li8 | 2.957 | 1 | 0.047 | 1.06 | 1.89 |
| Na3–In5 | 3.265 | 1 | 0.050 | 1.27 | 1.99 |
| Na1–In1 | 3.291 | 2 | 0.047 | 1.28 | 2.01 |
| Na7–In1 | 3.331 | 1 | 0.050 | 1.30 | 2.03 |
| Na5–In7 | 3.346 | 2 | 0.046 | 1.30 | 2.04 |
| Na6–In1 | 3.388 | 1 | 0.051 | 1.29 | 2.10 |
| Na3–In7 | 3.407 | 1 | 0.050 | 1.29 | 2.11 |
| Na8–In9 | 3.430 | 2 | 0.046 | 1.30 | 2.13 |
| Na8–In8 | 3.476 | 2 | 0.041 | 1.32 | 2.16 |
| Na2–In7 | 3.504 | 1 | 0.036 | 1.33 | 2.17 |
| Na8–In5 | 3.536 | 2 | 0.037 | 1.34 | 2.19 |
| Na8–In2 | 3.551 | 2 | 0.037 | 1.35 | 2.20 |
| Na4–In1 | 3.584 | 2 | 0.039 | 1.33 | 2.26 |
| Na7–In10 | 3.650 | 1 | 0.049 | 1.31 | 2.34 |
| Na7–Li3 | 3.051 | 2 | 0.033 | 1.53 | 1.53 |
| Na6–Li4 | 3.112 | 1 | 0.044 | 1.40 | 1.71 |
| Na2–Li6 | 3.163 | 2 | 0.042 | 1.39 | 1.77 |
| Na3–Li1 | 3.267 | 1 | 0.044 | 1.40 | 1.86 |
| Na5–Li6 | 3.442 | 1 | 0.041 | 1.38 | 2.07 |
| Na3–Li7 | 3.454 | 2 | 0.031 | 1.49 | 1.97 |
| Na8–Li5 | 3.460 | 2 | 0.038 | 1.38 | 2.08 |
| Na8–Li8 | 3.544 | 1 | 0.041 | 1.38 | 2.16 |
| Na4–Na6 | 3.263 | 2 | 0.028 | 1.63 | 1.63 |
| Na5–Na6 | 3.334 | 2 | 0.029 | 1.67 | 1.67 |
| Na5–Na7 | 3.346 | 2 | 0.029 | 1.71 | 1.64 |
| Na1–Na2 | 3.408 | 2 | 0.028 | 1.67 | 1.74 |
| Na1–Na3 | 3.469 | 2 | 0.030 | 1.67 | 1.80 |
| Na6–Na7 | 3.895 | 1 | 0.030 | 2.34 | 1.56 |
| Na8–Na8 | 3.954 | 1 | 0.028 | 1.98 | 1.98 |

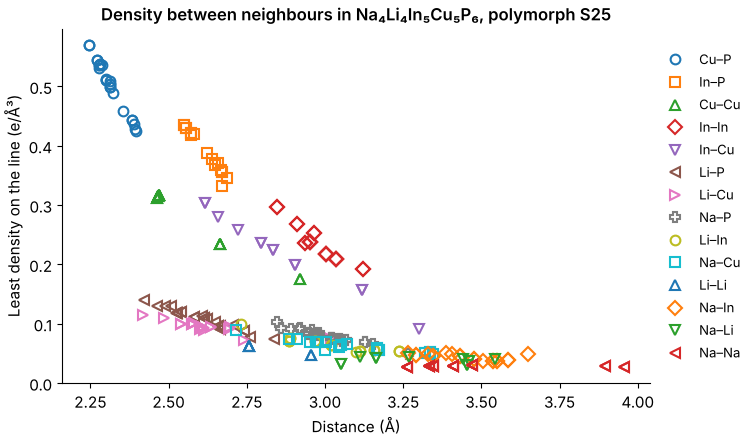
The least electron density on the straight line between each pair of neighbours, against their distance.

This is the density in e/Å³ along the densest contact of each pair of elements, against the share of the way from the first atom to the second.

| Share | Cu–P, 2.24 Å | In–P, 2.55 Å | Cu–Cu, 2.47 Å | In–In, 2.85 Å | In–Cu, 2.62 Å | Li–P, 2.42 Å | Li–Cu, 2.42 Å | Na–P, 2.85 Å | Li–In, 2.73 Å | Na–Cu, 2.72 Å | Li–Li, 2.76 Å | Na–In, 3.39 Å | Na–Li, 3.11 Å | Na–Na, 3.47 Å |
| --- | --- | --- | --- | --- | --- | --- | --- | --- | --- | --- | --- | --- | --- | --- |
| 0.15 | 29.6 | 22 | 23.1 | 18.2 | 21.1 | 2.03 | 2.04 | 6.23 | 1.31 | 7.25 | 1.25 | 3.3 | 4.56 | 2.99 |
| 0.20 | 12.2 | 11.6 | 8.39 | 7.76 | 10.6 | 0.667 | 0.669 | 2.03 | 0.393 | 2.5 | 0.364 | 0.876 | 1.34 | 0.771 |
| 0.25 | 4.72 | 4.82 | 3.04 | 2.86 | 4.28 | 0.261 | 0.256 | 0.678 | 0.153 | 0.868 | 0.131 | 0.252 | 0.409 | 0.216 |
| 0.30 | 2 | 1.99 | 1.27 | 1.17 | 1.76 | 0.152 | 0.138 | 0.253 | 0.102 | 0.324 | 0.0755 | 0.0918 | 0.142 | 0.0743 |
| 0.35 | 1.03 | 0.946 | 0.656 | 0.595 | 0.836 | 0.143 | 0.116 | 0.127 | 0.104 | 0.146 | 0.0642 | 0.0542 | 0.0659 | 0.0394 |
| 0.40 | 0.689 | 0.574 | 0.426 | 0.393 | 0.489 | 0.171 | 0.127 | 0.103 | 0.123 | 0.0942 | 0.0634 | 0.0517 | 0.0469 | 0.0315 |
| 0.45 | 0.582 | 0.454 | 0.337 | 0.317 | 0.354 | 0.22 | 0.155 | 0.121 | 0.152 | 0.0928 | 0.0645 | 0.0607 | 0.044 | 0.03 |
| 0.50 | 0.577 | 0.436 | 0.317 | 0.297 | 0.307 | 0.287 | 0.198 | 0.163 | 0.196 | 0.117 | 0.0651 | 0.0774 | 0.0456 | 0.0299 |
| 0.55 | 0.628 | 0.473 | 0.341 | 0.317 | 0.31 | 0.376 | 0.268 | 0.228 | 0.265 | 0.164 | 0.0649 | 0.104 | 0.0481 | 0.0301 |
| 0.60 | 0.705 | 0.546 | 0.432 | 0.392 | 0.368 | 0.487 | 0.407 | 0.32 | 0.393 | 0.247 | 0.0641 | 0.15 | 0.0502 | 0.0317 |
| 0.65 | 0.789 | 0.642 | 0.662 | 0.594 | 0.538 | 0.611 | 0.698 | 0.445 | 0.681 | 0.424 | 0.065 | 0.243 | 0.0522 | 0.0396 |
| 0.70 | 0.894 | 0.745 | 1.27 | 1.16 | 0.993 | 0.74 | 1.41 | 0.593 | 1.42 | 0.836 | 0.076 | 0.475 | 0.0574 | 0.0743 |
| 0.75 | 1.2 | 0.893 | 3.02 | 2.86 | 2.33 | 0.947 | 3.38 | 0.75 | 3.49 | 1.98 | 0.131 | 1.18 | 0.0818 | 0.215 |
| 0.80 | 2.87 | 1.6 | 8.33 | 7.77 | 6.58 | 1.97 | 9.14 | 1.08 | 9.05 | 5.65 | 0.361 | 3.64 | 0.204 | 0.769 |
| 0.85 | 11.4 | 6.33 | 23 | 18.3 | 19.5 | 8.07 | 24.4 | 3.63 | 19.6 | 17.4 | 1.24 | 11.6 | 0.765 | 2.99 |

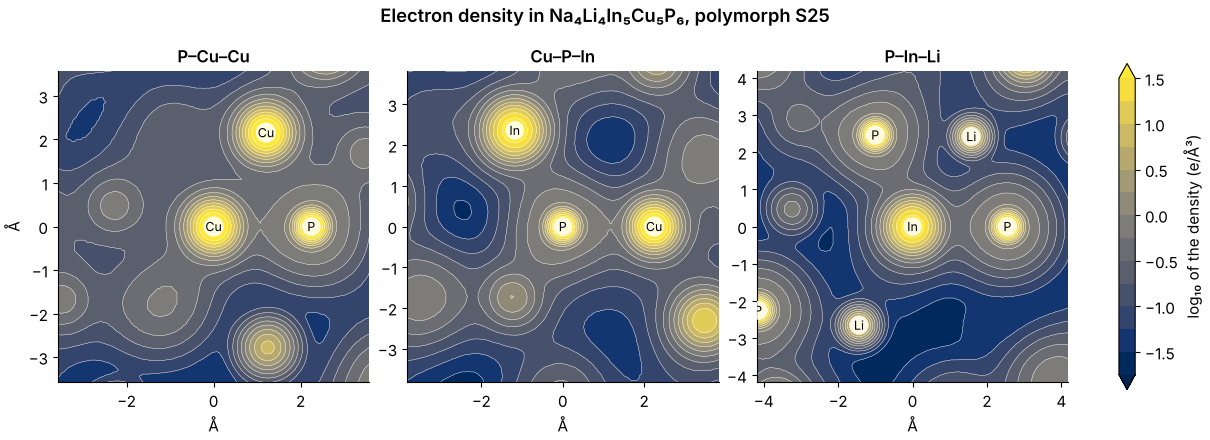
The density of all electrons in planes through P–Cu–Cu, Cu–P–In and P–In–Li, with contours a quarter of a decade apart. Atoms within 0.35 Å of a plane are labelled.

The electron localisation function, ELF, is near 1 where electrons pair, 0.5 in a uniform gas, and near 0 between closed shells. It was found from the smooth valence orbitals on a grid of 24×90×96 points, so it is only qualitative near a nucleus, and means nothing inside the cores. These are its values along the same lines.

| Share | Cu–P | In–P | Cu–Cu | In–In | In–Cu | Li–P | Li–Cu | Na–P | Li–In | Na–Cu | Li–Li | Na–In | Na–Li | Na–Na |
| --- | --- | --- | --- | --- | --- | --- | --- | --- | --- | --- | --- | --- | --- | --- |
| 0.25 | 0.12 | 0.13 | 0.17 | 0.20 | 0.15 | 0.11 | 0.10 | 0.30 | 0.03 | 0.34 | 0.02 | 0.17 | 0.25 | 0.16 |
| 0.30 | 0.18 | 0.21 | 0.21 | 0.27 | 0.24 | 0.00 | 0.01 | 0.11 | 0.03 | 0.17 | 0.02 | 0.02 | 0.06 | 0.02 |
| 0.35 | 0.21 | 0.23 | 0.19 | 0.27 | 0.27 | 0.08 | 0.05 | 0.02 | 0.15 | 0.04 | 0.03 | 0.02 | 0.01 | 0.01 |
| 0.40 | 0.23 | 0.23 | 0.19 | 0.30 | 0.25 | 0.31 | 0.11 | 0.05 | 0.42 | 0.02 | 0.06 | 0.04 | 0.02 | 0.03 |
| 0.45 | 0.36 | 0.31 | 0.23 | 0.44 | 0.26 | 0.59 | 0.20 | 0.26 | 0.55 | 0.06 | 0.09 | 0.10 | 0.03 | 0.04 |
| 0.50 | 0.57 | 0.52 | 0.27 | 0.52 | 0.31 | 0.73 | 0.24 | 0.59 | 0.49 | 0.14 | 0.10 | 0.16 | 0.04 | 0.06 |
| 0.55 | 0.74 | 0.71 | 0.25 | 0.43 | 0.29 | 0.79 | 0.22 | 0.76 | 0.37 | 0.21 | 0.10 | 0.20 | 0.04 | 0.04 |
| 0.60 | 0.81 | 0.80 | 0.20 | 0.30 | 0.22 | 0.81 | 0.21 | 0.82 | 0.29 | 0.21 | 0.07 | 0.21 | 0.04 | 0.03 |
| 0.65 | 0.83 | 0.82 | 0.20 | 0.26 | 0.20 | 0.81 | 0.22 | 0.84 | 0.29 | 0.22 | 0.03 | 0.20 | 0.03 | 0.01 |
| 0.70 | 0.79 | 0.80 | 0.21 | 0.26 | 0.22 | 0.77 | 0.22 | 0.84 | 0.27 | 0.24 | 0.02 | 0.23 | 0.02 | 0.02 |
| 0.75 | 0.66 | 0.70 | 0.16 | 0.20 | 0.19 | 0.66 | 0.17 | 0.79 | 0.18 | 0.23 | 0.02 | 0.27 | 0.02 | 0.15 |

| Pair | Mean ELF where the density is least |
| --- | --- |
| Cu–P | 0.42 |
| In–P | 0.44 |
| Cu–Cu | 0.25 |
| In–In | 0.44 |
| In–Cu | 0.27 |
| Li–P | 0.04 |
| Li–Cu | 0.04 |
| Na–P | 0.03 |
| Li–In | 0.03 |
| Na–Cu | 0.03 |
| Li–Li | 0.06 |
| Na–In | 0.03 |
| Na–Li | 0.04 |
| Na–Na | 0.05 |

Its maxima above 0.6 that lie over 0.45 Å from every nucleus mark bonding pairs, lone pairs, or the closed outer shell of an anion or a cation. One this close to a heavy atom can lie inside its core. In a void with almost no density the function is unreliable. Those over 0.5 Å beyond the nearest atom's covalent radius aren't listed. This is the highest beside each site.

| Nearest site | ELF | Fractional position | Distance (Å) | Next nearest | Its distance (Å) |
| --- | --- | --- | --- | --- | --- |
| P9 | 0.90 | 0.500 0.978 0.667 | 0.97 | Na1 | 2.12 |
| P11 | 0.90 | 0.500 0.500 0.458 | 0.93 | Li3 | 1.94 |
| P3 | 0.90 | 0.500 0.500 0.719 | 0.94 | Na6 | 2.35 |
| P2 | 0.90 | 0.000 0.833 0.760 | 1.04 | Na2 | 2.06 |
| P1 | 0.90 | 0.500 0.033 0.854 | 0.93 | Li6 | 2.00 |
| P12 | 0.88 | 0.000 0.167 0.094 | 0.98 | Li5 | 1.86 |
| P10 | 0.88 | 0.000 0.322 0.562 | 0.96 | Na7 | 2.14 |
| P5 | 0.88 | 0.667 0.944 0.375 | 0.88 | In5 | 1.83 |
| P6 | 0.87 | 0.000 0.600 0.010 | 0.82 | Cu3 | 1.47 |
| P8 | 0.86 | 0.833 0.289 0.781 | 0.82 | Cu8 | 1.65 |
| P4 | 0.86 | 0.000 0.689 0.500 | 0.93 | Li3 | 2.21 |
| P7 | 0.85 | 0.500 0.489 0.896 | 0.97 | Na4 | 2.00 |

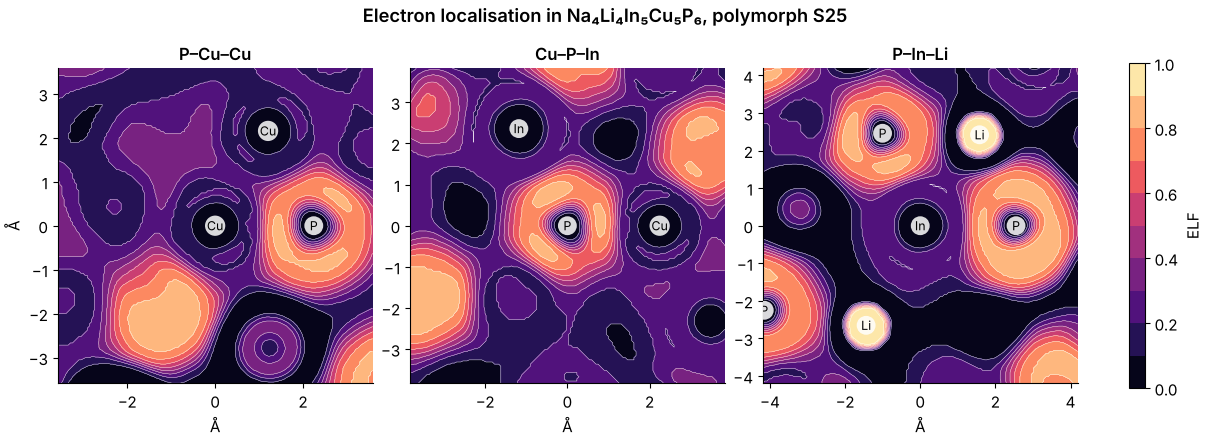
The electron localisation function of the valence electrons in planes through P–Cu–Cu, Cu–P–In and P–In–Li. Atoms within 0.35 Å of a plane are labelled, and values inside their cores mean nothing. Any specks or ragged edges where the density is low are numerical noise.

VASP averages an electron's electrostatic energy in the smooth density over a small sphere round each nucleus. Between atoms of one element, a lower energy tends to bind the core electrons more tightly. It isn't a core level, which also feels exchange and correlation, and the true shape of the atom's own shells inside its sphere. So calculated core levels can split by more or less. These are VASP's values in eV, with the atoms in order of atomic number.

```
 average (electrostatic) potential at core
       1 -42.3569       2 -42.2471       3 -42.1354       4 -41.3170       5 -41.6826
       6 -41.6413       7 -42.6412       8 -41.8223       9 -50.4336      10 -50.3047
      11 -50.3940      12 -50.3787      13 -50.5334      14 -50.2936      15 -50.2019
      16 -50.6730      17-133.2263      18-133.1677      19-132.7172      20-132.9260
      21-133.4364      22-133.5455      23-132.8864      24-133.2904      25-133.0105
      26-133.3526      27-133.0051      28-133.1359      29 -60.9264      30 -60.8493
      31 -60.8400      32 -60.9363      33 -60.8461      34 -60.9369      35 -60.8720
      36 -60.7931      37 -60.7929      38 -60.7998      39 -79.9682      40 -79.9166
      41 -80.0263      42 -80.0040      43 -80.0066      44 -79.9702      45 -80.1998
      46 -79.8450      47 -79.7988      48 -79.7927
```

| Site | Energy at the core (eV) | Below the element's mean (eV) | Madelung potential of the Bader charges (V) | Of the nominal charges (V) |
| --- | --- | --- | --- | --- |
| Na1 | -50.434 | +0.03 | -6.94 | -27.04 |
| Na2 | -50.305 | -0.10 | -6.69 | -20.33 |
| Na3 | -50.394 | -0.01 | -7.04 | -20.90 |
| Na4 | -50.379 | -0.02 | -7.47 | -16.45 |
| Na5 | -50.533 | +0.13 | -6.75 | -28.78 |
| Na6 | -50.294 | -0.11 | -7.29 | -26.05 |
| Na7 | -50.202 | -0.20 | -7.71 | -27.00 |
| Na8 | -50.673 | +0.27 | -3.66 | +15.78 |
| Li1 | -42.357 | +0.38 | -7.97 | -6.52 |
| Li2 | -42.247 | +0.27 | -6.81 | -0.01 |
| Li3 | -42.135 | +0.15 | -7.90 | -25.42 |
| Li4 | -41.317 | -0.66 | -9.00 | -14.30 |
| Li5 | -41.683 | -0.30 | -7.50 | +2.94 |
| Li6 | -41.641 | -0.34 | -8.81 | -26.97 |
| Li7 | -42.641 | +0.66 | -6.43 | -14.37 |
| Li8 | -41.822 | -0.16 | -6.08 | 0.00 |
| In1 | -79.968 | +0.02 | -8.15 | -34.05 |
| In2 | -79.917 | -0.04 | +3.87 | +21.78 |
| In3 | -80.026 | +0.07 | +1.14 | +11.73 |
| In4 | -80.004 | +0.05 | -0.75 | +14.95 |
| In5 | -80.007 | +0.05 | -1.17 | +5.94 |
| In6 | -79.970 | +0.02 | -1.99 | +11.95 |
| In7 | -80.200 | +0.25 | -6.02 | -30.10 |
| In8 | -79.845 | -0.11 | -0.26 | +8.00 |
| In9 | -79.799 | -0.15 | +1.52 | +13.25 |
| In10 | -79.793 | -0.16 | -4.13 | +0.36 |
| Cu1 | -60.926 | +0.07 | -2.91 | +4.26 |
| Cu2 | -60.849 | -0.01 | -3.21 | +0.96 |
| Cu3 | -60.840 | -0.02 | -1.05 | -13.57 |
| Cu4 | -60.936 | +0.08 | -2.72 | -12.59 |
| Cu5 | -60.846 | -0.01 | -1.99 | -23.56 |
| Cu6 | -60.937 | +0.08 | -2.32 | -7.81 |
| Cu7 | -60.872 | +0.01 | -2.80 | -17.93 |
| Cu8 | -60.793 | -0.07 | -2.52 | -25.15 |
| Cu9 | -60.793 | -0.07 | -4.33 | -17.08 |
| Cu10 | -60.800 | -0.06 | +0.51 | +8.69 |
| P1 | -133.226 | +0.08 | +9.70 | +24.69 |
| P2 | -133.168 | +0.03 | +7.85 | +14.55 |
| P3 | -132.717 | -0.42 | +12.49 | +1.89 |
| P4 | -132.926 | -0.22 | +10.98 | +10.05 |
| P5 | -133.436 | +0.29 | +9.18 | +28.26 |
| P6 | -133.546 | +0.40 | +7.29 | +36.21 |
| P7 | -132.886 | -0.26 | +11.42 | +21.37 |
| P8 | -133.290 | +0.15 | +9.86 | +9.88 |
| P9 | -133.011 | -0.13 | +13.48 | +6.68 |
| P10 | -133.353 | +0.21 | +9.56 | +14.44 |
| P11 | -133.005 | -0.14 | +7.72 | +21.81 |
| P12 | -133.136 | -0.01 | +12.56 | +36.71 |

The Madelung potentials are Ewald sums over point charges at the other nuclei. A higher one binds electrons more tightly, but it leaves out the atom's own charge and the shapes of its neighbours, so it need not follow small shifts. Their energy, E = ½ Σ qV, is -2.81 eV per atom with the Bader charges and -10.36 with the nominal ones.

## Thermal expansion and heat capacity of polymorph S25

The phonons here are calculated in the learned interatomic potential that was used for the structure search.

A harmonic crystal doesn't expand. A real one does because its frequencies change with strain, so that straining it can lower the phonons' free energy at the cost of some elastic energy. Two routes are taken. The first expands to first order about the static structure, which gives every direction. The second finds the least of the free energy over several volumes, which also gives the bulk modulus against temperature, but it keeps the static shape of the cell at each volume. Neither includes the change of frequency that the phonons' own amplitudes bring.

### Polymorph S25

The structure (Pm, 48 atoms) was taken from DFT and relaxed again in the learned potential, since phonons need a structure at rest in the forces that are used. Its volume went from 18.705 to 18.766 Å³ per atom, a change of 0.3%, and the furthest that an atom moved within the cell was 0.177 Å. The conventional cell is then a = 14.401, b = 4.004 and c = 15.628 Å, with α = 90.0°, β = 91.7° and γ = 90.0°.

The force constants come from moving each of the 48 atoms of the primitive cell by ±0.02 Å along three axes, in a supercell of 2160 atoms whose shortest repeat is 36.1 Å. On a mesh of 16×4×4 wave vectors, which avoids Γ, the frequencies reach 14.07 THz and average 5.70 THz. As interpolated, the lowest is imaginary, at 0.20i THz, and the 0.09% of the modes that are imaginary or under 0.1 THz are left out of every sum.

The softest interpolated modes were calculated again in supercells that hold their wave vectors, which are given in the conventional cell's reciprocal axes.

| q | Atoms in the supercell | Lowest mode as interpolated (THz) | Calculated directly (THz) |
| --- | --- | --- | --- |
| (0, −1/2, 1/2) | 96 | 0.21i | 0.20i |

The mesh's modes are spread as follows, per atom of the crystal. Each mode is divided among the elements by their shares of its kinetic energy.

| Frequency (THz) | All | Li | Na | P | Cu | In |
| --- | --- | --- | --- | --- | --- | --- |
| 0.00 to 0.47 | 0.0039 | 0.0000 | 0.0001 | 0.0002 | 0.0004 | 0.0032 |
| 0.47 to 0.94 | 0.0342 | 0.0003 | 0.0009 | 0.0018 | 0.0034 | 0.0279 |
| 0.94 to 1.41 | 0.0991 | 0.0009 | 0.0034 | 0.0052 | 0.0266 | 0.0630 |
| 1.41 to 1.88 | 0.1112 | 0.0012 | 0.0045 | 0.0090 | 0.0285 | 0.0680 |
| 1.88 to 2.35 | 0.1807 | 0.0021 | 0.0112 | 0.0166 | 0.0641 | 0.0866 |
| 2.35 to 2.81 | 0.2140 | 0.0023 | 0.0159 | 0.0181 | 0.0858 | 0.0919 |
| 2.81 to 3.28 | 0.1888 | 0.0023 | 0.0284 | 0.0160 | 0.0624 | 0.0798 |
| 3.28 to 3.75 | 0.2061 | 0.0028 | 0.0628 | 0.0180 | 0.0696 | 0.0529 |
| 3.75 to 4.22 | 0.1958 | 0.0039 | 0.0724 | 0.0215 | 0.0631 | 0.0349 |
| 4.22 to 4.69 | 0.1873 | 0.0048 | 0.0683 | 0.0209 | 0.0490 | 0.0443 |
| 4.69 to 5.16 | 0.1712 | 0.0113 | 0.0706 | 0.0234 | 0.0492 | 0.0167 |
| 5.16 to 5.63 | 0.1387 | 0.0109 | 0.0512 | 0.0268 | 0.0364 | 0.0134 |
| 5.63 to 6.10 | 0.0946 | 0.0053 | 0.0516 | 0.0182 | 0.0163 | 0.0032 |
| 6.10 to 6.57 | 0.0664 | 0.0198 | 0.0182 | 0.0187 | 0.0057 | 0.0040 |
| 6.57 to 7.04 | 0.1003 | 0.0326 | 0.0243 | 0.0330 | 0.0072 | 0.0033 |
| 7.04 to 7.50 | 0.0521 | 0.0128 | 0.0052 | 0.0281 | 0.0036 | 0.0023 |
| 7.50 to 7.97 | 0.0801 | 0.0247 | 0.0021 | 0.0433 | 0.0067 | 0.0033 |
| 7.97 to 8.44 | 0.1074 | 0.0286 | 0.0030 | 0.0645 | 0.0058 | 0.0055 |
| 8.44 to 8.91 | 0.1198 | 0.0217 | 0.0016 | 0.0810 | 0.0092 | 0.0063 |
| 8.91 to 9.38 | 0.1442 | 0.0322 | 0.0015 | 0.0975 | 0.0078 | 0.0052 |
| 9.38 to 9.85 | 0.1188 | 0.0353 | 0.0012 | 0.0737 | 0.0046 | 0.0040 |
| 9.85 to 10.32 | 0.0924 | 0.0380 | 0.0006 | 0.0457 | 0.0070 | 0.0011 |
| 10.32 to 10.79 | 0.0534 | 0.0310 | 0.0003 | 0.0189 | 0.0026 | 0.0005 |
| 10.79 to 11.26 | 0.0833 | 0.0468 | 0.0006 | 0.0296 | 0.0056 | 0.0007 |
| 11.26 to 11.73 | 0.0495 | 0.0353 | 0.0001 | 0.0112 | 0.0027 | 0.0002 |
| 11.73 to 12.20 | 0.0260 | 0.0230 | 0.0000 | 0.0023 | 0.0007 | 0.0000 |
| 12.20 to 12.66 | 0.0365 | 0.0317 | 0.0001 | 0.0041 | 0.0005 | 0.0000 |
| 12.66 to 13.13 | 0.0208 | 0.0183 | 0.0000 | 0.0022 | 0.0001 | 0.0002 |
| 13.60 to 14.07 | 0.0208 | 0.0199 | 0.0000 | 0.0004 | 0.0004 | 0.0001 |

#### Heat capacity and entropy

With x = hν/kT, a mode adds k·x²eˣ/(eˣ − 1)² to the heat capacity, k[x/(eˣ − 1) − ln(1 − e⁻ˣ)] to the entropy, and hν/2 + kT ln(1 − e⁻ˣ) to the free energy. These are averaged over the mesh, and given per atom. The mean square frequency is 42.77 THz², which corresponds to a Debye temperature of (h/k)·√(5⟨ν²⟩/3) = 405 K.

| T (K) | Free energy (meV) | Energy (meV) | Entropy (k) | Cv (k) | Cv (J/(g K)) |
| --- | --- | --- | --- | --- | --- |
| 0 | 35.37 | 35.37 | 0.0000 | 0.0000 | 0.0000 |
| 30 | 35.23 | 35.70 | 0.1850 | 0.3966 | 0.0661 |
| 40 | 35.01 | 36.15 | 0.3320 | 0.6368 | 0.1061 |
| 50 | 34.65 | 36.80 | 0.4992 | 0.8678 | 0.1446 |
| 75 | 33.09 | 39.22 | 0.9486 | 1.3617 | 0.2269 |
| 100 | 30.56 | 42.58 | 1.3948 | 1.7409 | 0.2901 |
| 125 | 27.10 | 46.66 | 1.8153 | 2.0243 | 0.3373 |
| 150 | 22.77 | 51.25 | 2.2038 | 2.2333 | 0.3722 |
| 200 | 11.76 | 61.51 | 2.8869 | 2.5026 | 0.4171 |
| 250 | −1.96 | 72.66 | 3.4634 | 2.6568 | 0.4428 |
| 300 | −17.97 | 84.32 | 3.9568 | 2.7507 | 0.4584 |
| 350 | −35.96 | 96.31 | 4.3857 | 2.8113 | 0.4685 |
| 400 | −55.69 | 108.52 | 4.7639 | 2.8524 | 0.4754 |
| 450 | −76.96 | 120.87 | 5.1016 | 2.8814 | 0.4802 |
| 500 | −99.61 | 133.34 | 5.4064 | 2.9026 | 0.4837 |
| 600 | −148.55 | 158.48 | 5.9383 | 2.9308 | 0.4884 |
| 700 | −201.72 | 183.82 | 6.3915 | 2.9481 | 0.4913 |
| 800 | −258.54 | 209.28 | 6.7860 | 2.9595 | 0.4932 |
| 900 | −318.55 | 234.81 | 7.1350 | 2.9674 | 0.4945 |
| 1000 | −381.40 | 260.41 | 7.4480 | 2.9730 | 0.4955 |

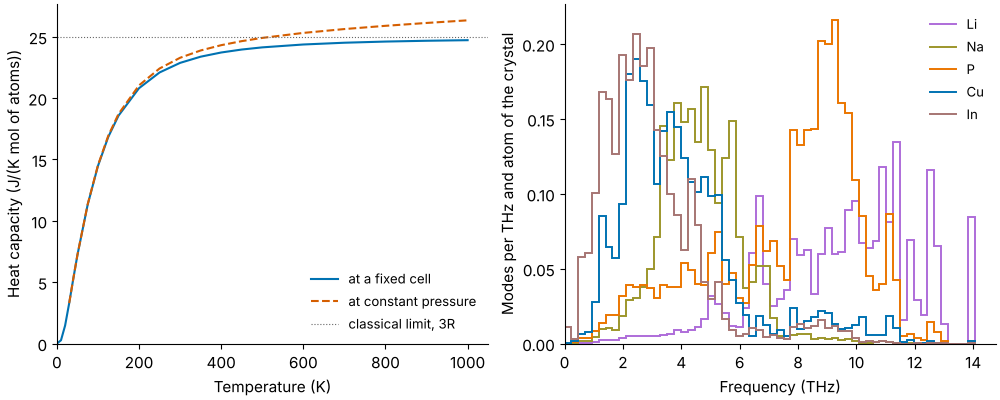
The lattice's heat capacity in S25 (left), and the density of the phonons from which it comes, divided among the elements by their shares of each mode's kinetic energy (right).

#### Stiffness

The cell was strained by ±0.6% in each of the six Voigt directions, with shears as engineering strains, and its atoms were relaxed each time. x, y and z are the Cartesian axes in which the conventional cell's unit vectors are a = (−1.000, 0.000, 0.000), b = (0.000, 1.000, 0.000), c = (0.031, 0.000, −1.000). Stresses are in GPa, and positive in tension.

| Strain | xx | yy | zz | yz | xz | xy | Energy (meV/atom) | Largest shift (Å) |
| --- | --- | --- | --- | --- | --- | --- | --- | --- |
| +xx | 0.411 | 0.151 | 0.167 | 0.000 | −0.001 | 0.000 | 0.146 | 0.020 |
| −xx | −0.417 | −0.162 | −0.172 | 0.000 | 0.000 | 0.000 | 0.148 | 0.021 |
| +yy | 0.153 | 0.641 | 0.141 | 0.000 | −0.002 | 0.000 | 0.227 | 0.019 |
| −yy | −0.160 | −0.656 | −0.148 | 0.000 | 0.000 | 0.000 | 0.230 | 0.020 |
| +zz | 0.167 | 0.141 | 0.416 | 0.000 | −0.009 | 0.000 | 0.149 | 0.033 |
| −zz | −0.172 | −0.149 | −0.431 | 0.000 | 0.008 | 0.000 | 0.150 | 0.033 |
| +yz | −0.001 | −0.002 | −0.001 | 0.151 | 0.000 | 0.007 | 0.054 | 0.017 |
| −yz | −0.001 | −0.002 | −0.001 | −0.151 | 0.000 | −0.007 | 0.054 | 0.017 |
| +xz | 0.000 | −0.002 | −0.009 | 0.000 | 0.142 | 0.000 | 0.051 | 0.019 |
| −xz | 0.000 | −0.001 | 0.009 | 0.000 | −0.138 | 0.000 | 0.049 | 0.020 |
| +xy | −0.001 | −0.002 | −0.001 | 0.007 | 0.000 | 0.159 | 0.057 | 0.014 |
| −xy | −0.001 | −0.002 | −0.001 | −0.007 | 0.000 | −0.159 | 0.057 | 0.014 |

Each column of the stiffness is the difference between two such stresses over 0.012. So C₁₁ = (0.411 − (−0.417))/0.012 = 69.0 GPa. Making the matrix symmetric and giving it the relaxed structure's symmetry changes no entry by more than 0.1 GPa.

| C (GPa) | xx | yy | zz | yz | xz | xy |
| --- | --- | --- | --- | --- | --- | --- |
| xx | 69.0 | 26.1 | 28.2 | 0.0 | −0.1 | 0.0 |
| yy | 26.1 | 108.1 | 24.1 | 0.0 | −0.1 | 0.0 |
| zz | 28.2 | 24.1 | 70.6 | 0.0 | −1.5 | 0.0 |
| yz | 0.0 | 0.0 | 0.0 | 25.2 | 0.0 | 1.1 |
| xz | −0.1 | −0.1 | −1.5 | 0.0 | 23.3 | 0.0 |
| xy | 0.0 | 0.0 | 0.0 | 1.1 | 0.0 | 26.5 |

Its least eigenvalue is 23.3 GPa, so it resists every strain. Its inverse is the compliance S, and one over the sum of S's upper left nine entries is the static bulk modulus under even pressure, 43.6 GPa.

#### Grüneisen parameters

The force constants were calculated again in each of the twelve strained cells. A mode with eigenvector e and angular frequency ω then has γᵢ = −⟨e|∂D/∂εᵢ|e⟩/(2ω²) = −∂ln ω/∂εᵢ, where D is the dynamical matrix, and its volume parameter is the mean of γ along x, y and z. The optical modes at Γ are these. Each tensor is given the relaxed structure's symmetry, since a supercell can have less. Modes within 0.005 THz share their mean. No separate long-range electric term is added to the phonons, so the splitting of longitudinal from transverse optical modes is missing at Γ and rough near it.

| Mode | THz | Mostly | γ xx | γ yy | γ zz | γ volume |
| --- | --- | --- | --- | --- | --- | --- |
| 4 | 1.01 | In 60% | −0.09 | 1.51 | −0.07 | 0.45 |
| 5 | 1.13 | In 72% | 0.79 | 1.13 | 1.04 | 0.99 |
| 6 | 1.23 | In 78% | −1.05 | 1.02 | −1.77 | −0.60 |
| 7 | 1.28 | In 54% | 0.80 | 1.74 | 1.92 | 1.48 |
| 8 | 1.30 | Cu 47% | −0.45 | 0.85 | −1.22 | −0.27 |
| 9 | 1.36 | In 54% | 0.62 | 1.33 | 0.91 | 0.95 |
| 10 | 1.42 | In 60% | 0.71 | 2.28 | 0.64 | 1.21 |
| 11 | 1.43 | In 42% | −1.13 | 0.82 | 0.40 | 0.03 |
| 12 | 1.50 | In 63% | 0.53 | 1.71 | 1.04 | 1.09 |
| 13 | 1.57 | In 78% | 0.75 | 2.19 | 0.96 | 1.30 |
| 14 | 1.66 | In 66% | 0.49 | 1.52 | 0.39 | 0.80 |
| 15 | 1.70 | In 75% | 1.58 | 1.63 | 1.41 | 1.54 |
| 16 | 1.76 | In 50% | 1.21 | 1.81 | 1.04 | 1.35 |
| 17 | 1.84 | In 51% | 1.06 | 2.25 | 0.77 | 1.36 |
| 18 | 1.95 | Cu 45% | 0.88 | 0.65 | −0.19 | 0.45 |
| 19 | 1.99 | In 66% | 0.80 | 1.77 | 0.81 | 1.13 |
| 20 | 2.01 | In 42% | 0.17 | 0.99 | 0.23 | 0.46 |
| 21 | 2.04 | Cu 42% | 1.66 | 1.32 | 0.98 | 1.32 |
| 22 | 2.10 | Cu 46% | 0.54 | 3.54 | 0.80 | 1.63 |
| 23 | 2.18 | Cu 49% | 0.19 | 1.16 | 0.68 | 0.68 |
| 24 | 2.19 | Cu 63% | 1.35 | 2.09 | 0.52 | 1.32 |
| 25 | 2.27 | Cu 41% | 0.91 | 1.59 | 0.87 | 1.13 |
| 26 | 2.30 | In 46% | 1.11 | 2.49 | 1.15 | 1.58 |
| 27 | 2.31 | Cu 77% | 0.66 | 1.66 | 1.51 | 1.28 |
| 28 | 2.44 | Cu 50% | 0.37 | 1.16 | 0.22 | 0.58 |
| 29 | 2.47 | In 78% | 1.91 | 1.81 | 2.76 | 2.16 |
| 30 | 2.50 | Cu 48% | 0.95 | 2.02 | 0.69 | 1.22 |
| 31 | 2.54 | In 64% | 1.05 | 1.18 | 1.78 | 1.34 |
| 32 | 2.58 | Cu 48% | 1.02 | 1.02 | 1.63 | 1.22 |
| 33 | 2.60 | Cu 49% | 0.70 | 2.23 | 0.81 | 1.24 |
| 34 | 2.62 | Cu 54% | 0.80 | 0.89 | 0.44 | 0.71 |
| 35 | 2.71 | Cu 44% | 0.75 | 1.52 | 0.95 | 1.07 |
| 36 | 2.77 | Cu 59% | −0.53 | 4.50 | 3.44 | 2.47 |
| 37 | 2.85 | In 37% | 1.16 | 1.22 | 0.77 | 1.05 |
| 38 | 2.92 | In 56% | 1.28 | 1.24 | 0.67 | 1.07 |
| 39 | 2.95 | Cu 56% | 0.77 | 1.96 | 0.69 | 1.14 |
| 40 | 2.95 | In 68% | 0.77 | 1.96 | 0.69 | 1.14 |
| 41 | 3.01 | In 45% | 0.68 | 1.93 | 0.69 | 1.10 |
| 42 | 3.08 | Cu 53% | 0.62 | 1.47 | 0.97 | 1.02 |
| 43 | 3.16 | Na 67% | 1.10 | 2.11 | 1.19 | 1.47 |
| 44 | 3.21 | In 45% | 2.00 | 1.44 | 1.22 | 1.55 |
| 45 | 3.29 | In 90% | 2.64 | 0.17 | 2.25 | 1.68 |
| 46 | 3.30 | In 32% | 2.32 | 1.67 | 1.75 | 1.91 |
| 47 | 3.38 | Na 40% | 1.76 | 1.58 | 1.84 | 1.73 |
| 48 | 3.39 | Cu 56% | −0.11 | 2.71 | 0.26 | 0.96 |
| 49 | 3.44 | Cu 38% | 1.37 | 1.13 | 1.08 | 1.19 |
| 50 | 3.61 | Na 36% | 1.27 | 1.78 | 1.27 | 1.44 |
| 51 | 3.63 | Na 56% | 0.69 | 2.65 | 1.14 | 1.49 |
| 52 | 3.65 | In 35% | 1.24 | 0.81 | 1.53 | 1.19 |
| 53 | 3.75 | In 43% | 1.20 | 1.15 | 0.64 | 1.00 |
| 54 | 3.78 | Na 43% | 0.77 | 0.86 | 1.17 | 0.93 |
| 55 | 3.81 | Na 84% | 2.75 | 2.77 | 2.51 | 2.68 |
| 56 | 3.91 | Cu 37% | 1.05 | 1.13 | 1.65 | 1.28 |
| 57 | 3.96 | Cu 41% | 1.46 | 1.58 | 1.31 | 1.45 |
| 58 | 3.98 | Na 87% | 1.47 | 2.78 | 1.68 | 1.98 |
| 59 | 4.01 | Cu 36% | 1.65 | 0.72 | 1.35 | 1.24 |
| 60 | 4.06 | In 38% | 1.08 | 0.79 | 1.74 | 1.20 |
| 61 | 4.13 | Na 87% | 1.52 | 2.28 | 2.07 | 1.96 |
| 62 | 4.18 | Cu 32% | 0.56 | 0.96 | 1.04 | 0.86 |
| 63 | 4.25 | Na 57% | 1.87 | 1.17 | 1.34 | 1.46 |
| 64 | 4.32 | In 38% | 1.06 | 1.25 | 1.43 | 1.25 |
| 65 | 4.41 | Na 96% | 1.04 | 2.31 | 1.74 | 1.70 |
| 66 | 4.46 | In 43% | 1.36 | 1.53 | 1.48 | 1.46 |
| 67 | 4.51 | In 41% | 1.30 | 1.29 | 1.55 | 1.38 |
| 68 | 4.60 | Cu 28% | 2.06 | 1.59 | 1.67 | 1.78 |
| 69 | 4.60 | Na 89% | 2.06 | 1.59 | 1.67 | 1.78 |
| 70 | 4.65 | Na 34% | 1.86 | 1.09 | 1.49 | 1.48 |
| 71 | 4.72 | Cu 62% | 0.72 | 1.68 | 2.18 | 1.53 |
| 72 | 4.77 | Na 34% | 1.00 | 1.85 | 1.78 | 1.55 |
| 73 | 4.77 | Na 81% | 1.00 | 1.85 | 1.78 | 1.55 |
| 74 | 4.88 | Cu 55% | 1.73 | 1.81 | 1.03 | 1.52 |
| 75 | 4.96 | Na 46% | 1.32 | 0.87 | 1.02 | 1.07 |
| 76 | 5.02 | Na 39% | 1.19 | 1.22 | 1.30 | 1.24 |
| 77 | 5.11 | Cu 42% | −0.11 | 2.31 | 0.13 | 0.78 |
| 78 | 5.11 | Cu 83% | −0.11 | 2.31 | 0.13 | 0.78 |
| 79 | 5.15 | Cu 33% | 1.27 | 1.35 | 0.99 | 1.20 |
| 80 | 5.35 | Na 53% | 1.18 | 1.05 | 1.16 | 1.13 |
| 81 | 5.37 | Li 34% | 0.64 | 1.10 | 1.17 | 0.97 |
| 82 | 5.47 | P 29% | 0.81 | 1.58 | 1.36 | 1.25 |
| 83 | 5.52 | Na 74% | 1.56 | 1.07 | 0.98 | 1.21 |
| 84 | 5.63 | Na 55% | 0.72 | 1.05 | 1.67 | 1.14 |
| 85 | 5.77 | Na 42% | 1.10 | 0.86 | 1.17 | 1.04 |
| 86 | 5.96 | Na 49% | 0.84 | 0.66 | 1.50 | 1.00 |
| 87 | 6.01 | Na 63% | 1.62 | 0.97 | 1.75 | 1.45 |
| 88 | 6.18 | Na 44% | 1.27 | 1.05 | 0.94 | 1.09 |
| 89 | 6.44 | Na 38% | 0.97 | 0.91 | 1.33 | 1.07 |
| 90 | 6.52 | Na 46% | 2.07 | 0.54 | 1.88 | 1.50 |
| 91 | 6.69 | Li 56% | 0.61 | 0.32 | 0.80 | 0.58 |
| 92 | 6.74 | P 67% | 1.34 | 4.02 | −1.24 | 1.37 |
| 93 | 6.82 | Li 47% | 1.23 | 0.34 | 1.20 | 0.93 |
| 94 | 6.88 | P 35% | 1.42 | 0.62 | 1.03 | 1.02 |
| 95 | 6.93 | Na 45% | 1.86 | 0.53 | 0.86 | 1.08 |
| 96 | 7.05 | P 81% | 1.04 | 1.89 | 1.48 | 1.47 |
| 97 | 7.15 | P 41% | 1.33 | 0.54 | 0.91 | 0.92 |
| 98 | 7.19 | P 40% | 1.48 | 0.40 | 0.86 | 0.92 |
| 99 | 7.29 | Li 80% | −0.09 | 2.34 | −0.71 | 0.52 |
| 100 | 7.49 | P 59% | 1.92 | 0.68 | 0.40 | 1.00 |
| 101 | 7.67 | P 42% | −0.22 | 2.84 | 2.36 | 1.66 |
| 102 | 7.79 | Li 79% | 1.96 | 2.14 | 0.51 | 1.54 |
| 103 | 7.89 | P 69% | 1.18 | 0.96 | 1.56 | 1.23 |
| 104 | 8.09 | P 63% | 1.18 | 0.99 | 0.45 | 0.87 |
| 105 | 8.22 | P 65% | 1.39 | −0.59 | 1.10 | 0.63 |
| 106 | 8.32 | P 63% | 0.85 | 1.60 | 0.47 | 0.97 |
| 107 | 8.41 | P 80% | 1.45 | 2.18 | 0.71 | 1.45 |
| 108 | 8.44 | P 73% | 1.48 | 1.53 | 0.54 | 1.18 |
| 109 | 8.46 | P 75% | 0.60 | 2.40 | 0.67 | 1.22 |
| 110 | 8.54 | P 76% | 1.33 | 1.17 | 0.94 | 1.15 |
| 111 | 8.57 | P 74% | 1.33 | 1.42 | 1.12 | 1.29 |
| 112 | 8.61 | P 69% | 0.31 | 2.87 | 0.61 | 1.27 |
| 113 | 8.67 | Li 88% | −1.24 | 2.36 | 0.82 | 0.65 |
| 114 | 8.68 | P 73% | 1.52 | 1.48 | 1.05 | 1.35 |
| 115 | 8.73 | P 80% | 0.77 | 1.96 | 0.91 | 1.21 |
| 116 | 8.88 | P 42% | 0.25 | 2.01 | −0.44 | 0.60 |
| 117 | 8.91 | P 75% | 0.66 | 2.52 | 0.56 | 1.25 |
| 118 | 8.93 | P 78% | 1.36 | 1.21 | 1.28 | 1.28 |
| 119 | 9.00 | P 60% | 0.44 | 2.87 | 1.15 | 1.49 |
| 120 | 9.04 | P 82% | 1.02 | 1.22 | 1.10 | 1.11 |
| 121 | 9.19 | P 75% | 1.30 | 0.92 | 1.13 | 1.12 |
| 122 | 9.21 | P 81% | 0.50 | 0.36 | 0.86 | 0.57 |
| 123 | 9.57 | P 70% | 1.13 | 0.73 | 1.44 | 1.10 |
| 124 | 9.58 | Li 79% | 1.28 | 2.32 | 0.42 | 1.34 |
| 125 | 9.64 | P 80% | 1.11 | 0.59 | 1.19 | 0.96 |
| 126 | 9.82 | Li 61% | 0.79 | −0.27 | 0.29 | 0.27 |
| 127 | 9.83 | P 54% | 1.07 | −0.78 | 0.54 | 0.28 |
| 128 | 9.96 | Li 52% | 0.80 | 2.68 | 1.48 | 1.65 |
| 129 | 10.01 | Li 54% | 1.69 | 0.76 | 1.76 | 1.40 |
| 130 | 10.12 | P 65% | 0.92 | 2.87 | 0.75 | 1.51 |
| 131 | 10.32 | Li 54% | 1.47 | 0.61 | 0.98 | 1.02 |
| 132 | 10.44 | Li 65% | 1.83 | 1.08 | 0.43 | 1.11 |
| 133 | 10.76 | Li 85% | 3.05 | 0.74 | 0.98 | 1.59 |
| 134 | 10.83 | Li 86% | 0.41 | 2.63 | 0.47 | 1.17 |
| 135 | 10.99 | Li 78% | 1.96 | 0.49 | 1.02 | 1.16 |
| 136 | 11.06 | P 68% | 0.12 | 2.34 | 0.95 | 1.14 |
| 137 | 11.19 | Li 66% | 1.04 | −0.04 | 2.85 | 1.28 |
| 138 | 11.34 | Li 92% | 2.30 | 0.68 | 1.20 | 1.40 |
| 139 | 11.49 | Li 65% | 0.14 | 1.58 | −2.24 | −0.17 |
| 140 | 12.00 | Li 82% | 0.35 | 2.97 | 1.10 | 1.47 |
| 141 | 12.05 | Li 92% | 1.38 | 0.83 | 1.91 | 1.37 |
| 142 | 12.56 | Li 89% | 1.91 | 0.68 | 1.26 | 1.28 |
| 143 | 12.91 | Li 88% | 0.97 | 0.90 | 1.57 | 1.15 |
| 144 | 14.06 | Li 96% | 1.73 | 0.58 | 2.79 | 1.70 |

Over the whole mesh, with the branches numbered by frequency at each wave vector:

| Branch | Range (THz) | Mean γ | Its standard deviation | Heat capacity at 300 K (k) | Mostly |
| --- | --- | --- | --- | --- | --- |
| 1 | 0.20i to 0.81 | 3.59 | 6.68 | 0.874 | In 85% |
| 2 | 0.36 to 1.01 | 1.39 | 0.59 | 0.999 | In 85% |
| 3 | 0.58 to 1.18 | 1.54 | 1.02 | 0.998 | In 71% |
| 4 | 0.94 to 1.33 | 0.49 | 0.38 | 0.997 | In 50% |
| 5 | 0.97 to 1.35 | 0.78 | 0.36 | 0.997 | In 67% |
| 6 | 1.11 to 1.41 | 0.53 | 0.35 | 0.996 | In 69% |
| 7 | 1.15 to 1.50 | 0.31 | 0.47 | 0.996 | In 67% |
| 8 | 1.24 to 1.68 | 0.84 | 0.35 | 0.995 | In 61% |
| 9 | 1.32 to 1.89 | 0.77 | 0.18 | 0.994 | In 58% |
| 10 | 1.37 to 2.02 | 0.80 | 0.31 | 0.994 | In 59% |
| 11 | 1.49 to 2.08 | 0.86 | 0.18 | 0.993 | In 63% |
| 12 | 1.51 to 2.11 | 0.79 | 0.28 | 0.993 | In 65% |
| 13 | 1.55 to 2.24 | 0.87 | 0.26 | 0.992 | In 47% |
| 14 | 1.61 to 2.25 | 0.83 | 0.23 | 0.991 | In 49% |
| 15 | 1.65 to 2.28 | 0.78 | 0.23 | 0.991 | In 52% |
| 16 | 1.76 to 2.33 | 0.96 | 0.19 | 0.991 | In 50% |
| 17 | 1.80 to 2.39 | 0.93 | 0.21 | 0.990 | In 50% |
| 18 | 1.88 to 2.43 | 0.90 | 0.20 | 0.990 | In 45% |
| 19 | 1.92 to 2.48 | 0.91 | 0.19 | 0.989 | In 51% |
| 20 | 1.97 to 2.49 | 0.99 | 0.21 | 0.989 | Cu 43% |
| 21 | 1.99 to 2.51 | 1.04 | 0.16 | 0.988 | Cu 45% |
| 22 | 2.09 to 2.55 | 1.03 | 0.15 | 0.988 | In 44% |
| 23 | 2.13 to 2.57 | 1.00 | 0.26 | 0.988 | In 45% |
| 24 | 2.15 to 2.66 | 0.99 | 0.23 | 0.987 | In 45% |
| 25 | 2.22 to 2.68 | 0.98 | 0.24 | 0.987 | In 44% |
| 26 | 2.24 to 2.71 | 0.96 | 0.21 | 0.986 | In 47% |
| 27 | 2.30 to 2.76 | 0.96 | 0.26 | 0.986 | In 41% |
| 28 | 2.37 to 2.79 | 0.82 | 0.30 | 0.985 | Cu 45% |
| 29 | 2.45 to 2.82 | 0.98 | 0.30 | 0.985 | In 47% |
| 30 | 2.47 to 2.85 | 1.07 | 0.26 | 0.984 | In 49% |
| 31 | 2.53 to 2.92 | 0.92 | 0.19 | 0.984 | In 44% |
| 32 | 2.58 to 2.96 | 0.88 | 0.23 | 0.983 | In 43% |
| 33 | 2.62 to 3.01 | 0.96 | 0.25 | 0.983 | Cu 40% |
| 34 | 2.65 to 3.09 | 1.11 | 0.16 | 0.982 | In 47% |
| 35 | 2.73 to 3.16 | 1.14 | 0.36 | 0.981 | In 39% |
| 36 | 2.77 to 3.25 | 1.27 | 0.28 | 0.980 | In 39% |
| 37 | 2.82 to 3.29 | 1.25 | 0.18 | 0.980 | In 41% |
| 38 | 2.87 to 3.34 | 1.34 | 0.16 | 0.979 | In 37% |
| 39 | 2.92 to 3.37 | 1.35 | 0.17 | 0.978 | Cu 32% |
| 40 | 2.97 to 3.39 | 1.35 | 0.19 | 0.978 | Cu 35% |
| 41 | 3.00 to 3.43 | 1.31 | 0.19 | 0.977 | Cu 33% |
| 42 | 3.04 to 3.48 | 1.32 | 0.21 | 0.977 | Cu 35% |
| 43 | 3.15 to 3.53 | 1.43 | 0.17 | 0.976 | Cu 33% |
| 44 | 3.19 to 3.57 | 1.44 | 0.18 | 0.975 | In 35% |
| 45 | 3.24 to 3.60 | 1.46 | 0.17 | 0.975 | In 37% |
| 46 | 3.29 to 3.67 | 1.39 | 0.14 | 0.974 | Cu 34% |
| 47 | 3.36 to 3.73 | 1.39 | 0.26 | 0.973 | Cu 38% |
| 48 | 3.40 to 3.74 | 1.36 | 0.22 | 0.972 | Cu 43% |
| 49 | 3.47 to 3.86 | 1.27 | 0.14 | 0.971 | Cu 38% |
| 50 | 3.55 to 3.90 | 1.19 | 0.22 | 0.971 | Cu 39% |
| 51 | 3.63 to 3.94 | 1.38 | 0.13 | 0.970 | Na 35% |
| 52 | 3.65 to 3.97 | 1.38 | 0.10 | 0.969 | Na 39% |
| 53 | 3.72 to 3.99 | 1.29 | 0.13 | 0.969 | Na 35% |
| 54 | 3.79 to 4.04 | 1.42 | 0.25 | 0.968 | Na 39% |
| 55 | 3.82 to 4.08 | 1.48 | 0.33 | 0.967 | Na 39% |
| 56 | 3.86 to 4.15 | 1.36 | 0.14 | 0.966 | Cu 35% |
| 57 | 3.93 to 4.18 | 1.27 | 0.15 | 0.966 | Na 36% |
| 58 | 3.98 to 4.26 | 1.51 | 0.18 | 0.964 | Na 44% |
| 59 | 4.00 to 4.35 | 1.47 | 0.27 | 0.963 | Cu 37% |
| 60 | 4.07 to 4.40 | 1.41 | 0.22 | 0.963 | Na 34% |
| 61 | 4.12 to 4.42 | 1.52 | 0.20 | 0.962 | Na 49% |
| 62 | 4.15 to 4.51 | 1.46 | 0.18 | 0.961 | Na 37% |
| 63 | 4.24 to 4.55 | 1.50 | 0.11 | 0.960 | Na 39% |
| 64 | 4.32 to 4.62 | 1.46 | 0.16 | 0.959 | Na 36% |
| 65 | 4.36 to 4.67 | 1.40 | 0.13 | 0.958 | Na 34% |
| 66 | 4.39 to 4.70 | 1.47 | 0.13 | 0.957 | Na 35% |
| 67 | 4.42 to 4.75 | 1.40 | 0.13 | 0.957 | Na 39% |
| 68 | 4.52 to 4.78 | 1.43 | 0.17 | 0.955 | Na 45% |
| 69 | 4.58 to 4.81 | 1.40 | 0.29 | 0.955 | Na 41% |
| 70 | 4.63 to 4.85 | 1.48 | 0.10 | 0.954 | Na 51% |
| 71 | 4.73 to 4.90 | 1.44 | 0.09 | 0.952 | Na 43% |
| 72 | 4.77 to 4.98 | 1.40 | 0.20 | 0.951 | Na 38% |
| 73 | 4.79 to 5.01 | 1.44 | 0.15 | 0.950 | Na 45% |
| 74 | 4.83 to 5.12 | 1.22 | 0.20 | 0.949 | Na 34% |
| 75 | 4.88 to 5.15 | 1.27 | 0.14 | 0.948 | Na 37% |
| 76 | 5.00 to 5.25 | 1.20 | 0.15 | 0.946 | Na 35% |
| 77 | 5.05 to 5.28 | 1.24 | 0.18 | 0.945 | Cu 34% |
| 78 | 5.15 to 5.31 | 1.19 | 0.19 | 0.944 | Cu 34% |
| 79 | 5.16 to 5.39 | 1.23 | 0.16 | 0.943 | Cu 31% |
| 80 | 5.30 to 5.42 | 1.27 | 0.15 | 0.941 | Na 33% |
| 81 | 5.35 to 5.46 | 1.20 | 0.17 | 0.940 | Na 34% |
| 82 | 5.43 to 5.56 | 1.18 | 0.11 | 0.938 | Na 52% |
| 83 | 5.50 to 5.64 | 1.24 | 0.17 | 0.936 | Na 51% |
| 84 | 5.62 to 5.66 | 1.15 | 0.10 | 0.935 | Na 55% |
| 85 | 5.67 to 5.79 | 1.10 | 0.16 | 0.933 | Na 52% |
| 86 | 5.73 to 5.99 | 1.16 | 0.20 | 0.930 | Na 54% |
| 87 | 5.79 to 6.01 | 1.15 | 0.22 | 0.929 | Na 63% |
| 88 | 6.02 to 6.17 | 1.24 | 0.20 | 0.925 | Na 43% |
| 89 | 6.12 to 6.43 | 1.17 | 0.18 | 0.921 | Na 40% |
| 90 | 6.31 to 6.54 | 1.03 | 0.34 | 0.917 | Li 34% |
| 91 | 6.40 to 6.73 | 1.32 | 0.28 | 0.913 | Li 49% |
| 92 | 6.44 to 6.76 | 1.10 | 0.20 | 0.912 | P 46% |
| 93 | 6.65 to 6.81 | 0.72 | 0.21 | 0.908 | Li 39% |
| 94 | 6.67 to 6.89 | 0.76 | 0.15 | 0.907 | P 39% |
| 95 | 6.72 to 6.94 | 0.76 | 0.23 | 0.906 | Na 33% |
| 96 | 6.85 to 7.07 | 1.04 | 0.22 | 0.903 | P 45% |
| 97 | 7.12 to 7.28 | 0.96 | 0.12 | 0.897 | P 55% |
| 98 | 7.18 to 7.52 | 1.01 | 0.15 | 0.891 | P 57% |
| 99 | 7.30 to 7.78 | 0.93 | 0.32 | 0.886 | P 51% |
| 100 | 7.47 to 7.88 | 1.00 | 0.16 | 0.883 | P 61% |
| 101 | 7.68 to 8.02 | 1.17 | 0.40 | 0.878 | P 46% |
| 102 | 7.79 to 8.03 | 1.32 | 0.13 | 0.876 | P 53% |
| 103 | 7.88 to 8.10 | 1.32 | 0.07 | 0.875 | P 63% |
| 104 | 7.96 to 8.18 | 1.07 | 0.28 | 0.872 | P 56% |
| 105 | 8.15 to 8.23 | 0.95 | 0.29 | 0.868 | P 62% |
| 106 | 8.22 to 8.37 | 1.07 | 0.15 | 0.866 | P 60% |
| 107 | 8.25 to 8.42 | 0.97 | 0.25 | 0.864 | P 58% |
| 108 | 8.41 to 8.55 | 0.93 | 0.19 | 0.860 | P 68% |
| 109 | 8.50 to 8.80 | 1.14 | 0.09 | 0.855 | P 72% |
| 110 | 8.55 to 8.88 | 1.15 | 0.08 | 0.853 | P 68% |
| 111 | 8.57 to 8.91 | 1.13 | 0.11 | 0.852 | P 74% |
| 112 | 8.62 to 8.97 | 1.05 | 0.17 | 0.850 | P 74% |
| 113 | 8.67 to 9.08 | 1.01 | 0.25 | 0.846 | P 55% |
| 114 | 8.70 to 9.11 | 0.88 | 0.12 | 0.845 | Li 47% |
| 115 | 8.74 to 9.20 | 1.06 | 0.18 | 0.843 | P 67% |
| 116 | 8.84 to 9.28 | 1.00 | 0.18 | 0.841 | P 62% |
| 117 | 8.90 to 9.33 | 1.20 | 0.09 | 0.839 | P 73% |
| 118 | 8.95 to 9.45 | 1.16 | 0.14 | 0.837 | P 70% |
| 119 | 9.00 to 9.54 | 1.15 | 0.15 | 0.836 | P 70% |
| 120 | 9.06 to 9.57 | 1.11 | 0.06 | 0.833 | P 71% |
| 121 | 9.18 to 9.61 | 1.05 | 0.13 | 0.831 | P 78% |
| 122 | 9.21 to 9.66 | 1.02 | 0.19 | 0.830 | P 79% |
| 123 | 9.55 to 9.71 | 1.02 | 0.12 | 0.824 | P 60% |
| 124 | 9.58 to 9.80 | 1.14 | 0.10 | 0.822 | P 55% |
| 125 | 9.61 to 9.87 | 1.18 | 0.10 | 0.820 | P 63% |
| 126 | 9.77 to 9.91 | 0.95 | 0.30 | 0.817 | Li 52% |
| 127 | 9.83 to 9.95 | 0.71 | 0.16 | 0.815 | Li 47% |
| 128 | 9.93 to 10.11 | 0.95 | 0.33 | 0.811 | P 53% |
| 129 | 10.03 to 10.20 | 1.18 | 0.27 | 0.807 | P 58% |
| 130 | 10.12 to 10.28 | 1.45 | 0.15 | 0.804 | Li 46% |
| 131 | 10.32 to 10.52 | 1.09 | 0.07 | 0.796 | Li 52% |
| 132 | 10.44 to 10.63 | 0.94 | 0.18 | 0.793 | Li 50% |
| 133 | 10.66 to 10.91 | 1.61 | 0.13 | 0.786 | Li 74% |
| 134 | 10.83 to 10.94 | 1.28 | 0.08 | 0.782 | Li 69% |
| 135 | 10.98 to 11.06 | 1.18 | 0.05 | 0.777 | Li 67% |
| 136 | 11.06 to 11.12 | 1.18 | 0.03 | 0.774 | P 49% |
| 137 | 11.11 to 11.29 | 1.24 | 0.06 | 0.770 | P 49% |
| 138 | 11.33 to 11.45 | 1.26 | 0.10 | 0.764 | Li 88% |
| 139 | 11.45 to 11.54 | −0.11 | 0.11 | 0.761 | Li 69% |
| 140 | 11.89 to 11.98 | 1.29 | 0.06 | 0.745 | Li 88% |
| 141 | 12.07 to 12.55 | 1.44 | 0.02 | 0.729 | Li 87% |
| 142 | 12.56 to 12.60 | 1.32 | 0.04 | 0.721 | Li 87% |
| 143 | 12.83 to 12.91 | 1.14 | 0.01 | 0.711 | Li 88% |
| 144 | 14.06 to 14.07 | 1.69 | 0.00 | 0.667 | Li 95% |

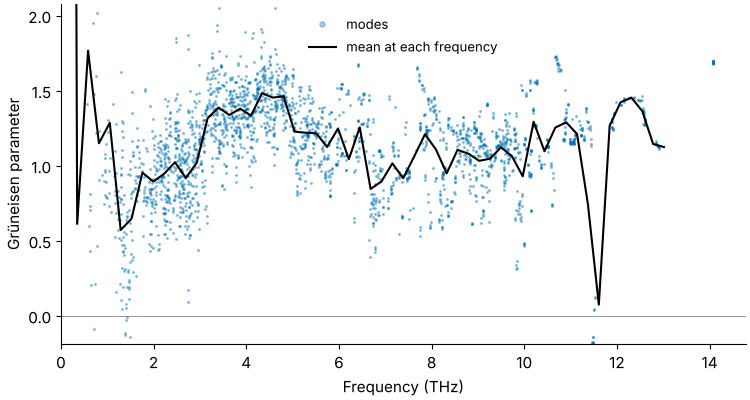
The volume Grüneisen parameters of 2,500 modes of S25 picked at random from the mesh, of which 27 lie outside the plot. A positive one softens as the crystal swells. Modes with a negative one hold 0.8% of the heat capacity at 300 K.

#### Expansion to first order

Warming at a fixed cell builds up a thermal pressure, positive in compression, whose slope with temperature is Σ c·γᵢ/V over the modes, where c is a mode's heat capacity. Letting the cell yield turns that into α = S·Σ c·γ/V. At 300 K, Cv = 2.7507 k per atom and V = 18.766 Å³ per atom, so Cv/V = 2.0237 MPa/K.

| Direction | γ, weighted by heat capacity | Thermal pressure's slope (MPa/K) | α (10⁻⁶/K) |
| --- | --- | --- | --- |
| xx | 1.046 | 2.117 | 17.23 |
| yy | 1.430 | 2.894 | 19.24 |
| zz | 0.998 | 2.020 | 15.12 |
| yz | 0.000 | 0.000 | 0.00 |
| xz | −0.027 | −0.055 | −1.23 |
| xy | 0.000 | 0.000 | 0.00 |

The first three add up to a volume coefficient of 51.6×10⁻⁶/K, and the shears are engineering strains. The tensor's principal values are 15.0, 17.4, 19.2×10⁻⁶/K. Zero-point motion alone swells the static cell by 0.77% in volume. The heat capacity at constant pressure adds T·V·α·C·α, which is 0.0501 k per atom at 300 K.

| T (K) | γ = αBV/Cv | α along a (10⁻⁶/K) | along b | along c | α volume | Volume over the static one (%) | Cp (J/(K mol of atoms)) |
| --- | --- | --- | --- | --- | --- | --- | --- |
| 30 | 1.067 | 2.42 | 3.26 | 1.43 | 7.13 | 0.777 | 3.298 |
| 40 | 1.071 | 3.63 | 5.06 | 2.79 | 11.50 | 0.786 | 5.297 |
| 50 | 1.088 | 4.92 | 6.72 | 4.25 | 15.91 | 0.800 | 7.222 |
| 75 | 1.110 | 7.91 | 10.13 | 7.41 | 25.47 | 0.852 | 11.348 |
| 100 | 1.114 | 10.37 | 12.67 | 9.66 | 32.70 | 0.925 | 14.531 |
| 125 | 1.115 | 12.26 | 14.54 | 11.25 | 38.04 | 1.014 | 16.925 |
| 150 | 1.114 | 13.68 | 15.90 | 12.38 | 41.95 | 1.114 | 18.706 |
| 200 | 1.113 | 15.52 | 17.65 | 13.83 | 46.97 | 1.338 | 21.038 |
| 250 | 1.113 | 16.58 | 18.64 | 14.66 | 49.84 | 1.580 | 22.414 |
| 300 | 1.113 | 17.23 | 19.24 | 15.16 | 51.59 | 1.834 | 23.287 |
| 350 | 1.112 | 17.65 | 19.63 | 15.49 | 52.72 | 2.095 | 23.881 |
| 400 | 1.112 | 17.93 | 19.89 | 15.72 | 53.49 | 2.361 | 24.312 |
| 450 | 1.112 | 18.13 | 20.07 | 15.88 | 54.03 | 2.630 | 24.642 |
| 500 | 1.112 | 18.28 | 20.20 | 15.99 | 54.43 | 2.901 | 24.905 |
| 600 | 1.112 | 18.48 | 20.38 | 16.15 | 54.96 | 3.448 | 25.312 |
| 700 | 1.112 | 18.60 | 20.49 | 16.24 | 55.28 | 4.000 | 25.626 |
| 800 | 1.112 | 18.68 | 20.56 | 16.31 | 55.49 | 4.554 | 25.889 |
| 900 | 1.112 | 18.73 | 20.61 | 16.35 | 55.64 | 5.109 | 26.122 |
| 1000 | 1.112 | 18.77 | 20.65 | 16.38 | 55.75 | 5.666 | 26.337 |

Under 30 K the mesh is too coarse for the few modes that count.

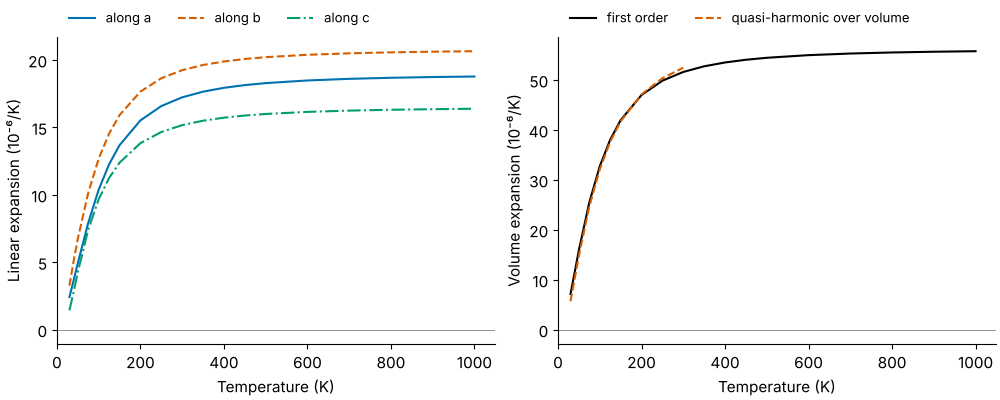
The coefficients of thermal expansion of S25, along the conventional cell's axes to first order (left) and of its volume (right). The quasi-harmonic curve ends where its least free energy leaves the volumes in the fit, or at 1,000 K.

#### The quasi-harmonic approximation over volume

At each of these volumes the cell's shape and the atoms were relaxed in the static potential, and the phonons were calculated again. Energies are in meV per atom, the static one being measured from the static minimum.

| Change (%) | Volume (Å³/atom) | Static energy | Static pressure (GPa) | Lowest mode (THz) | Mean (THz) | Phonons' free energy at 0 K | 300 K | 600 K | 900 K | In the fit |
| --- | --- | --- | --- | --- | --- | --- | --- | --- | --- | --- |
| −3.5 | 18.109 | 3.31 | 1.657 | 0.24i | 5.927 | 36.77 | −14.77 | −142.54 | −309.63 | yes |
| −2.0 | 18.391 | 1.06 | 0.917 | 0.06i | 5.829 | 36.16 | −16.19 | −145.24 | −313.66 | yes |
| −1.0 | 18.578 | 0.26 | 0.448 | 0.18i | 5.765 | 35.77 | −17.07 | −146.86 | −316.04 | yes |
| 0.0 | 18.766 | 0.00 | 0.000 | 0.19i | 5.702 | 35.37 | −17.98 | −148.56 | −318.56 | yes |
| 1.0 | 18.954 | 0.25 | −0.425 | 0.18i | 5.639 | 34.98 | −18.88 | −150.26 | −321.08 | yes |
| 2.0 | 19.141 | 0.99 | −0.826 | 0.19i | 5.578 | 34.60 | −19.80 | −152.00 | −323.66 | yes |
| 3.5 | 19.423 | 2.94 | −1.387 | 0.36i | 5.488 | 34.05 | −20.98 | −154.12 | −326.71 | no |
| 5.0 | 19.704 | 5.83 | −1.899 | 0.36i | 5.401 | 33.51 | −22.33 | −156.67 | −330.51 | no |
| 7.0 | 20.080 | 10.99 | −2.493 | 0.26 | 5.296 | 32.85 | −24.48 | −160.98 | −337.08 | no |
| 9.5 | 20.549 | 19.20 | −3.091 | 0.28 | 5.184 | 32.16 | −26.28 | −164.42 | −342.19 | no |

Modes that are imaginary or under 0.1 THz are left out of the sums, and take their entropy with them. So the fit uses the longest run of volumes round the static one in which a real lowest mode keeps a third of its frequency, the share that is left out changes by under 0.05%, the cell relaxed, and the results lie on smooth curves.

The static energy is fitted by a third-order Birch–Murnaghan curve, which gives the calculated pressures within 0.01 GPa, and the phonons' free energy by a parabola, which misses it at 300 K by at most 0.030 meV per atom. Their sum F is least at the equilibrium volume. There B = V·∂²F/∂V², α = (∂s/∂V)/B with s the entropy, and Cp = Cv + T·V·B·α².

| T (K) | Volume (Å³/atom) | B (GPa) | α volume (10⁻⁶/K) | The same to first order | Cp (J/(K mol of atoms)) |
| --- | --- | --- | --- | --- | --- |
| 0 | 18.9112 | 42.7 | 0.0 | 0.0 | 0.000 |
| 50 | 18.9159 | 42.7 | 14.8 | 15.9 | 7.307 |
| 75 | 18.9254 | 42.6 | 24.6 | 25.5 | 11.450 |
| 100 | 18.9388 | 42.5 | 32.1 | 32.7 | 14.637 |
| 125 | 18.9553 | 42.3 | 37.6 | 38.0 | 17.028 |
| 150 | 18.9742 | 42.1 | 41.7 | 41.9 | 18.802 |
| 200 | 19.0168 | 41.8 | 47.1 | 47.0 | 21.116 |
| 250 | 19.0632 | 41.4 | 50.3 | 49.8 | 22.474 |
| 300 | 19.1122 | 41.0 | 52.4 | 51.6 | 23.332 |

By 350 K the least free energy has left the volumes in the fit, and no value is given.

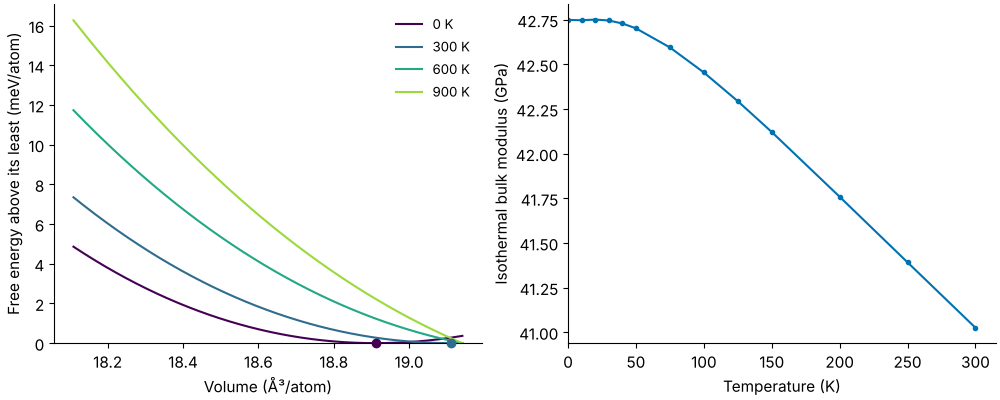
The fitted quasi-harmonic free energy of S25 against volume, each curve measured from its own lowest value, with a dot on each minimum that lies inside the range (left). The bulk modulus is the curvature at the minimum (right).

#### Error bars

The first-order calculation was repeated with a supercell of 960 atoms, a mesh of 12×4×4 and strains of ±1.0%. Its lowest mode is 0.18i THz. At 300 K the two runs give the following.

| Run | α along a (10⁻⁶/K) | along b | along c | α volume | γ = αBV/Cv | Static B (GPa) | Cp (J/(K mol of atoms)) | Entropy (J/(K mol of atoms)) |
| --- | --- | --- | --- | --- | --- | --- | --- | --- |
| Main | 17.23 | 19.24 | 15.16 | 51.59 | 1.11 | 43.64 | 23.29 | 32.90 |
| Repeated | 16.46 | 20.38 | 13.66 | 50.56 | 1.09 | 43.63 | 23.27 | 32.86 |

The fit over volume was repeated without an outer volume.

| Fit | B (GPa) | α volume (10⁻⁶/K) |
| --- | --- | --- |
| All volumes | 41.02 | 52.44 |
| Without the smallest | 39.04 | 57.88 |

| Value | Source | Arithmetic | Change |
| --- | --- | --- | --- |
| Volume expansion, first order (10⁻⁶/K) | supercell, mesh and strain | 50.56 − 51.59 | −1.03 |
| Volume expansion, first order (10⁻⁶/K) | the two theories | 52.44 − 51.59 | 0.85 |
| Volume expansion, quasi-harmonic over volume (10⁻⁶/K) | the two theories | 51.59 − 52.44 | −0.85 |
| Volume expansion, quasi-harmonic over volume (10⁻⁶/K) | the fit's range | 57.88 − 52.44 | 5.44 |
| Grüneisen parameter, αBV/Cv | supercell, mesh and strain | 1.09 − 1.11 | −0.02 |
| Grüneisen parameter, αBV/Cv | the two theories | 0.85 × 0.0216, which is BV/Cv in 10⁶ K | 0.02 |
| Cp (J/(K mol of atoms)) | supercell, mesh and strain | 23.27 − 23.29 | −0.02 |
| Cp (J/(K mol of atoms)) | the expansion's bar | 2 × 1.34/51.59 × 0.42, which is Cp − Cv | 0.02 |
| Vibrational entropy (J/(K mol of atoms)) | supercell, mesh and strain | 32.86 − 32.90 | −0.04 |
| Static bulk modulus (GPa) | supercell, mesh and strain | 43.63 − 43.64 | −0.01 |
| Bulk modulus, quasi-harmonic over volume (GPa) | the fit's range | 39.04 − 41.02 | −1.98 |

A value's bar is the root of the sum of the squares of its changes, and at least one in the last place that is printed.

### The polymorph's values

| At 300 K | Value | Error bar | The bar covers |
| --- | --- | --- | --- |
| Volume expansion, first order (10⁻⁶/K) | 51.6 | ±1.3 | supercell, mesh and strain; the two theories |
| Volume expansion, quasi-harmonic over volume (10⁻⁶/K) | 52.4 | ±5.5 | the two theories; the fit's range |
| Grüneisen parameter, αBV/Cv | 1.11 | ±0.03 | supercell, mesh and strain; the two theories |
| Cp (J/(K mol of atoms)) | 23.29 | ±0.03 | supercell, mesh and strain; the expansion's bar |
| Vibrational entropy (J/(K mol of atoms)) | 32.90 | ±0.04 | supercell, mesh and strain |
| Static bulk modulus (GPa) | 43.6 | ±0.1 | supercell, mesh and strain |
| Bulk modulus, quasi-harmonic over volume (GPa) | 41.0 | ±2.0 | the fit's range |
| Cp (J/(g K)) | 0.467 | ±0.001 | supercell, mesh and strain; the expansion's bar |
| Debye temperature of the hot limit, from the mean square frequency (K) | 405 | not calculated | nothing |

The linear expansion of S25 at 300 K, to first order and in 10⁻⁶/K, is:

| Run | Along a | Along b | Along c | Least principal value | Middle | Greatest |
| --- | --- | --- | --- | --- | --- | --- |
| Main | 17.2 | 19.2 | 15.2 | 15.0 | 17.4 | 19.2 |
| Repeated with other settings | 16.5 | 20.4 | 13.7 | 13.4 | 16.8 | 20.4 |

As a test, six supercells were drawn from the harmonic phonons' own distribution of displacements, with zero-point motion. This is the rms force that the harmonic constants miss in them, as a share of the whole, at the first of 100, 300 and 600 K where it passes 40%. The test's supercell is smaller than the phonons', and has harmonic constants of its own. A large share need not shift an element's mean frequency much.

| T (K) | All atoms of S25 | Li | Na | P | Cu | In |
| --- | --- | --- | --- | --- | --- | --- |
| 600 | 40% | 40% | 38% | 35% | 42% | 46% |

No bar covers anharmonicity beyond the quasi-harmonic level or the functional's error. Over all directions, the two runs' linear expansions of S25 differ by up to 2.7 × 10⁻⁶/K, or 64% of the range of the main run's principal values, so the anisotropy isn't resolved. With the force constants interpolated between the supercell's own wave vectors, S25 has imaginary modes down to 0.21i THz, which are left out of any sum that meets them. At q = (0, −1/2, 1/2) in the conventional cell's reciprocal axes, interpolation gives 0.21i THz, and a supercell that holds that wave vector gives 0.20i THz. So the potential has a weak instability there, and values that hang on the lowest modes are unsure. For In in S25 46% of the rms force isn't harmonic at 600 K, so that element's motion is rough from there. No separate long-range electric term is added to the phonons, so the splitting of longitudinal from transverse optical modes is missing at Γ and rough near it. Values above room temperature assume that the phase survives. The electrons' heat capacity is left out.

## Inelastic neutron scattering of polymorph S25

The phonons here are calculated in the learned interatomic potential that was used for the structure search.

A neutron that creates a phonon loses that phonon's energy, so the scattering at each momentum transfer Q maps the spectrum. For one mode of angular frequency ω and eigenvector e, the strength is |Σ b·exp(−Q·U·Q/2)·(Q·e)/√m|²·(n + 1)·ħ/(2ω). Σ runs over the primitive cell's N atoms, b is the natural element's coherent scattering length in pymatgen's table, U the atom's mean square displacement, m its mass and n the mode's occupation. The dynamical matrix is taken at Q with the atoms' positions in its phases, so e already holds the phase factor through which the atoms interfere. S(Q, E) is the sum of the strengths in an energy bin, averaged over the directions of Q, and divided by N and by the bin's width. Modes under 0.1 THz are left out.

### Polymorph S25

The phonons are the learned potential's, from a supercell of 2160 atoms. In each of 40 shells of Q, 0.25 1/Å thick, 100 vectors were drawn at random. The table gives S(Q, E) in thousandths of fm² per meV and atom, averaged over ranges of Q in 1/Å. Empty rows are skipped. Below the optical modes the scattering comes from few of the vectors, and is the least sure. Warming fills the low modes, but its thermal factor also weakens every one-phonon line, so the warm spectrum can lie under the cold one at high energies.

| Energy (meV) | 20 K, Q 0 to 2 | 20 K, Q 2 to 4 | 20 K, Q 4 to 6 | 20 K, Q 6 to 8 | 20 K, Q 8 to 10 | 300 K, Q 2 to 10 |
| --- | --- | --- | --- | --- | --- | --- |
| 0.0 to 1.5 | 0.5 | 5.4 | 14.8 | 23.8 | 61.4 | 105.7 |
| 1.5 to 3.0 | 1.1 | 11.7 | 28.4 | 50.8 | 78.4 | 150.5 |
| 3.0 to 4.5 | 1.0 | 13.5 | 36.9 | 56.1 | 87.8 | 148.1 |
| 4.5 to 6.1 | 2.7 | 34.6 | 84.3 | 154.0 | 219.9 | 275.2 |
| 6.1 to 7.6 | 2.0 | 25.4 | 60.6 | 110.5 | 165.0 | 188.8 |
| 7.6 to 9.1 | 2.8 | 30.3 | 75.8 | 141.1 | 199.2 | 209.1 |
| 9.1 to 10.6 | 4.6 | 42.8 | 103.8 | 189.2 | 288.6 | 256.1 |
| 10.6 to 12.1 | 3.3 | 36.0 | 84.4 | 156.6 | 236.7 | 194.4 |
| 12.1 to 13.6 | 2.5 | 27.2 | 62.0 | 112.0 | 172.4 | 126.4 |
| 13.6 to 15.1 | 2.9 | 28.0 | 68.0 | 121.4 | 186.9 | 124.7 |
| 15.1 to 16.6 | 3.2 | 28.5 | 71.7 | 128.2 | 186.5 | 122.6 |
| 16.6 to 18.2 | 2.7 | 21.9 | 53.5 | 96.2 | 149.9 | 90.0 |
| 18.2 to 19.7 | 2.7 | 17.9 | 46.4 | 81.9 | 119.3 | 69.9 |
| 19.7 to 21.2 | 3.0 | 18.0 | 45.3 | 81.2 | 121.6 | 66.5 |
| 21.2 to 22.7 | 2.6 | 15.1 | 38.6 | 68.8 | 104.3 | 55.1 |
| 22.7 to 24.2 | 2.1 | 10.7 | 27.1 | 50.5 | 70.8 | 37.4 |
| 24.2 to 25.7 | 1.1 | 6.2 | 14.7 | 27.3 | 38.6 | 20.3 |
| 25.7 to 27.2 | 0.9 | 4.9 | 12.0 | 19.9 | 30.7 | 14.5 |
| 27.2 to 28.8 | 1.7 | 8.8 | 21.9 | 37.6 | 52.4 | 25.5 |
| 28.8 to 30.3 | 0.8 | 4.1 | 10.1 | 19.0 | 25.9 | 13.2 |
| 30.3 to 31.8 | 0.7 | 2.8 | 8.1 | 14.8 | 21.2 | 10.5 |
| 31.8 to 33.3 | 1.7 | 7.1 | 19.3 | 36.4 | 51.0 | 24.8 |
| 33.3 to 34.8 | 1.5 | 6.4 | 18.9 | 32.9 | 46.9 | 23.7 |
| 34.8 to 36.3 | 1.5 | 7.4 | 19.9 | 36.9 | 50.7 | 25.2 |
| 36.3 to 37.8 | 1.8 | 8.8 | 23.8 | 42.6 | 62.3 | 29.3 |
| 37.8 to 39.3 | 1.4 | 6.4 | 19.8 | 35.0 | 52.1 | 24.1 |
| 39.3 to 40.9 | 1.3 | 7.8 | 21.4 | 36.4 | 55.1 | 25.5 |
| 40.9 to 42.4 | 0.9 | 4.5 | 12.8 | 20.9 | 31.4 | 14.5 |
| 42.4 to 43.9 | 0.4 | 3.1 | 7.7 | 13.3 | 19.1 | 8.8 |
| 43.9 to 45.4 | 0.3 | 2.7 | 7.2 | 11.3 | 14.6 | 7.2 |
| 45.4 to 46.9 | 0.6 | 4.1 | 11.2 | 18.4 | 25.5 | 11.7 |
| 46.9 to 48.4 | 0.2 | 1.8 | 4.3 | 6.9 | 8.9 | 4.3 |
| 48.4 to 49.9 | 0.1 | 1.1 | 2.6 | 4.1 | 5.2 | 2.5 |
| 49.9 to 51.5 | 0.0 | 0.5 | 1.3 | 1.8 | 2.2 | 1.2 |
| 51.5 to 53.0 | 0.1 | 1.4 | 3.2 | 5.1 | 6.9 | 3.3 |
| 53.0 to 54.5 | 0.1 | 1.0 | 2.1 | 3.6 | 5.0 | 2.2 |
| 57.5 to 59.0 | 0.1 | 0.8 | 1.9 | 3.0 | 3.9 | 1.8 |

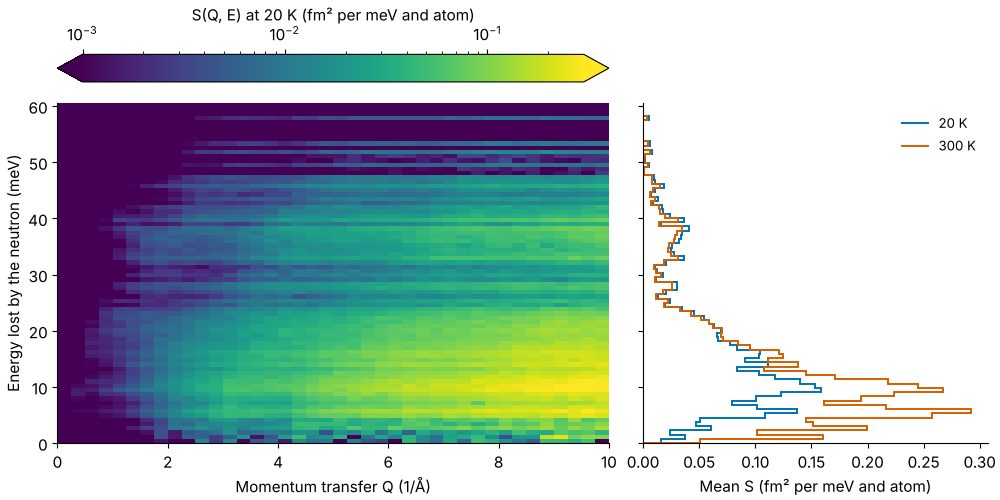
The coherent one-phonon scattering by a powder of S25 at 20 K (left, on a logarithmic scale), and its mean over Q from 2 to 10 1/Å at two temperatures (right). The speckle comes from sampling 100 vectors in each shell of Q.

These are the peaks of the mean spectrum at 20 K. A peak is a bin, 0.76 meV wide, that stands over three combined standard errors above the dip between it and any higher one. The search starts after the first bin that lies wholly above 0.1 THz, and at most the ten highest are listed.

| Energy (meV) | THz | S (fm² per meV and atom) | Standard error of S over ten batches of directions |
| --- | --- | --- | --- |
| 2.6 | 0.64 | 0.0605 | ±0.0027 |
| 5.7 | 1.37 | 0.1374 | ±0.0021 |
| 9.5 | 2.29 | 0.1588 | ±0.0025 |
| 14.0 | 3.38 | 0.1111 | ±0.0017 |
| 16.3 | 3.93 | 0.1040 | ±0.0013 |
| 25.3 | 6.13 | 0.0236 | ±0.0005 |
| 27.6 | 6.68 | 0.0304 | ±0.0007 |
| 32.9 | 7.96 | 0.0367 | ±0.0005 |
| 38.2 | 9.24 | 0.0407 | ±0.0007 |
| 39.7 | 9.60 | 0.0367 | ±0.0005 |

### Limits

As a test, six supercells were drawn from the harmonic phonons' own distribution of displacements, with zero-point motion. This is the rms force that the harmonic constants miss in them, as a share of the whole, at the first of 100, 300 and 600 K where it passes 40%. The test's supercell is smaller than the phonons', and has harmonic constants of its own. A large share need not shift an element's mean frequency much.

| T (K) | All atoms of S25 | Li | Na | P | Cu | In |
| --- | --- | --- | --- | --- | --- | --- |
| 600 | 40% | 40% | 38% | 35% | 42% | 46% |

The bars cover the sampling alone. Incoherent scattering, absorption, scattering by several phonons and the modes' widths are left out, as is which Q and E an instrument can reach. With the force constants interpolated between the supercell's own wave vectors, S25 has imaginary modes down to 0.21i THz, which are left out of any sum that meets them. At q = (0, −1/2, 1/2) in the conventional cell's reciprocal axes, interpolation gives 0.21i THz, and a supercell that holds that wave vector gives 0.20i THz. So the potential has a weak instability there, and values that hang on the lowest modes are unsure. For In in S25 46% of the rms force isn't harmonic at 600 K, so that element's motion is rough from there. No separate long-range electric term is added to the phonons, so the splitting of longitudinal from transverse optical modes is missing at Γ and rough near it. Neutrons are strongly absorbed by natural In, and that absorption is left out.

## Powder patterns and thermal motion of polymorph S25

DFT here is VASP in r²SCAN+rVV10.

The phonons here are calculated in the learned interatomic potential that was used for the structure search.

A powder pattern is how a laboratory would recognise the phase. The lines' places follow from the cell by Bragg's law, λ = 2d sin θ, and their strengths from the structure factor F = Σ f·exp(−2π² g·U·g)·exp(2πi g·r), summed over the atoms. Here g is the reciprocal vector of length 1/d, r an atom's place, U its tensor of mean square displacements, and f its scattering strength. For X-rays f starts at the atomic number and falls with sin θ/λ, and for neutrons it's a fixed length, which doesn't grow with the atomic number. Both come from standard tables for neutral, natural atoms. The wavelength is set to λ = 1.5406 Å (copper Kα₁) throughout.

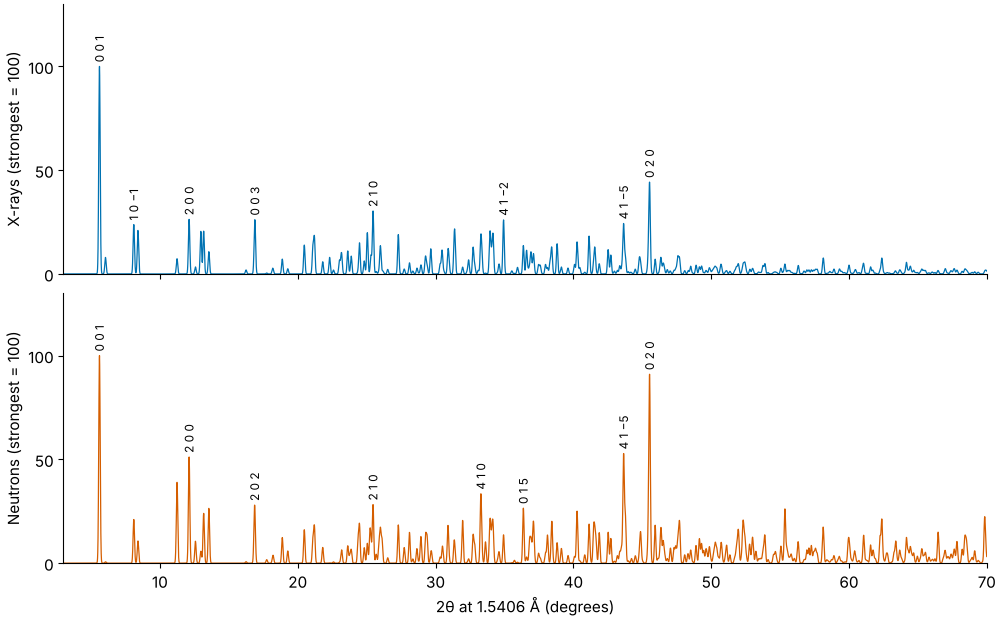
The calculated powder pattern of S25, for X-rays (top) and neutrons (bottom). Lines are given a full width of 0.12°, and some strong peaks are labelled, in the conventional cell of S25, by the reflection that adds the most at their top.

### Polymorph S25

DFT's static cell, in Pm, has a = 14.514, b = 3.954 and c = 15.654 Å, with α = 90.0°, β = 92.1° and γ = 90.0°. The thermal strain comes from the learned potential's phonons in twelve strained cells. To first order it is the elastic compliance times Σ E·γ/V, where E is a mode's energy with its zero-point part, γ its Grüneisen tensor and V the volume. At 300 K that gives 0.62%, 0.67% and 0.54% along a, b and c. The cell then has a = 14.604, b = 3.981 and c = 15.738 Å, with α = 90.0°, β = 92.1° and γ = 90.0°, which is 1.8% larger in volume. The fractional coordinates are left as DFT's.

#### Thermal motion

An atom of mass m has U = Σ E·e·e*/(m·ω²), averaged over the mesh's wave vectors and summed over the branches, where E is a mode's energy with its zero-point part and e the atom's part of its eigenvector. These come from the learned potential's harmonic phonons, on a mesh of 16×4×4. A finite mesh misses a little of the longest waves' motion. At 300 K the distinct sites have the following, in Å², with B = 8π²U for the mean.

| Element and Wyckoff letter | x | y | z | Least U | Middle | Greatest | Mean U | B |
| --- | --- | --- | --- | --- | --- | --- | --- | --- |
| Li a | 0.7821 | 0.0000 | 0.3768 | 0.0164 | 0.0213 | 0.0435 | 0.0271 | 2.14 |
| Li b | 0.5480 | 0.5000 | 0.0733 | 0.0148 | 0.0171 | 0.0332 | 0.0217 | 1.71 |
| Li b | 0.6229 | 0.5000 | 0.5108 | 0.0162 | 0.0207 | 0.0327 | 0.0232 | 1.83 |
| Li a | 0.3291 | 0.0000 | 0.9432 | 0.0127 | 0.0141 | 0.0160 | 0.0143 | 1.13 |
| Li a | 0.0629 | 0.0000 | 0.0201 | 0.0126 | 0.0182 | 0.0200 | 0.0170 | 1.34 |
| Li b | 0.1415 | 0.5000 | 0.7782 | 0.0136 | 0.0136 | 0.0159 | 0.0144 | 1.13 |
| Li b | 0.1393 | 0.5000 | 0.4982 | 0.0183 | 0.0228 | 0.0344 | 0.0252 | 1.99 |
| Li b | 0.3442 | 0.5000 | 0.0658 | 0.0155 | 0.0177 | 0.0207 | 0.0180 | 1.42 |
| Na b | 0.8316 | 0.5000 | 0.6676 | 0.0151 | 0.0194 | 0.0205 | 0.0183 | 1.45 |
| Na a | 0.9727 | 0.0000 | 0.7921 | 0.0120 | 0.0235 | 0.0341 | 0.0232 | 1.83 |
| Na a | 0.9472 | 0.0000 | 0.5242 | 0.0130 | 0.0171 | 0.0205 | 0.0168 | 1.33 |
| Na b | 0.6204 | 0.5000 | 0.8613 | 0.0138 | 0.0267 | 0.0359 | 0.0255 | 2.01 |
| Na b | 0.3339 | 0.5000 | 0.6558 | 0.0153 | 0.0170 | 0.0178 | 0.0167 | 1.32 |
| Na a | 0.4571 | 0.0000 | 0.7879 | 0.0132 | 0.0166 | 0.0195 | 0.0164 | 1.30 |
| Na a | 0.4669 | 0.0000 | 0.5396 | 0.0158 | 0.0161 | 0.0195 | 0.0172 | 1.35 |
| Na b | 0.1434 | 0.5000 | 0.1881 | 0.0186 | 0.0226 | 0.0397 | 0.0270 | 2.13 |
| P b | 0.0589 | 0.5000 | 0.9098 | 0.0084 | 0.0095 | 0.0125 | 0.0101 | 0.80 |
| P a | 0.7769 | 0.0000 | 0.7991 | 0.0076 | 0.0086 | 0.0144 | 0.0102 | 0.81 |
| P b | 0.5391 | 0.5000 | 0.6718 | 0.0075 | 0.0089 | 0.0135 | 0.0100 | 0.79 |
| P a | 0.7440 | 0.0000 | 0.5328 | 0.0070 | 0.0079 | 0.0184 | 0.0111 | 0.88 |
| P b | 0.9051 | 0.5000 | 0.3793 | 0.0092 | 0.0122 | 0.0158 | 0.0124 | 0.98 |
| P a | 0.6487 | 0.0000 | 0.0392 | 0.0075 | 0.0078 | 0.0120 | 0.0091 | 0.72 |
| P b | 0.4383 | 0.5000 | 0.9346 | 0.0063 | 0.0072 | 0.0122 | 0.0086 | 0.68 |
| P a | 0.2561 | 0.0000 | 0.7846 | 0.0065 | 0.0076 | 0.0095 | 0.0079 | 0.62 |
| P b | 0.0369 | 0.5000 | 0.6393 | 0.0076 | 0.0084 | 0.0134 | 0.0098 | 0.78 |
| P a | 0.2676 | 0.0000 | 0.5259 | 0.0080 | 0.0084 | 0.0141 | 0.0101 | 0.80 |
| P b | 0.4648 | 0.5000 | 0.4075 | 0.0100 | 0.0112 | 0.0142 | 0.0118 | 0.93 |
| P a | 0.2266 | 0.0000 | 0.0672 | 0.0073 | 0.0090 | 0.0121 | 0.0094 | 0.75 |
| Cu b | 0.7258 | 0.5000 | 0.0296 | 0.0078 | 0.0135 | 0.0451 | 0.0221 | 1.75 |
| Cu a | 0.7809 | 0.0000 | 0.9522 | 0.0102 | 0.0118 | 0.0244 | 0.0155 | 1.22 |
| Cu a | 0.5050 | 0.0000 | 0.9745 | 0.0081 | 0.0092 | 0.0168 | 0.0113 | 0.90 |
| Cu b | 0.8075 | 0.5000 | 0.8617 | 0.0071 | 0.0156 | 0.0192 | 0.0140 | 1.10 |
| Cu b | 0.7989 | 0.5000 | 0.4847 | 0.0081 | 0.0124 | 0.0147 | 0.0117 | 0.93 |
| Cu b | 0.1862 | 0.5000 | 0.9992 | 0.0097 | 0.0098 | 0.0196 | 0.0130 | 1.03 |
| Cu a | 0.1471 | 0.0000 | 0.8897 | 0.0104 | 0.0125 | 0.0165 | 0.0131 | 1.04 |
| Cu b | 0.3102 | 0.5000 | 0.8423 | 0.0086 | 0.0092 | 0.0200 | 0.0126 | 0.99 |
| Cu b | 0.3142 | 0.5000 | 0.4642 | 0.0105 | 0.0131 | 0.0193 | 0.0143 | 1.13 |
| Cu b | 0.3381 | 0.5000 | 0.3091 | 0.0122 | 0.0163 | 0.0289 | 0.0192 | 1.51 |
| In a | 0.6507 | 0.0000 | 0.6734 | 0.0082 | 0.0085 | 0.0106 | 0.0091 | 0.72 |
| In a | 0.9427 | 0.0000 | 0.1506 | 0.0119 | 0.0385 | 0.1467 | 0.0657 | 5.19 |
| In a | 0.6629 | 0.0000 | 0.2085 | 0.0121 | 0.0242 | 0.0703 | 0.0355 | 2.80 |
| In b | 0.8135 | 0.5000 | 0.2271 | 0.0155 | 0.0372 | 0.1032 | 0.0520 | 4.11 |
| In a | 0.0133 | 0.0000 | 0.3271 | 0.0106 | 0.0177 | 0.0185 | 0.0156 | 1.23 |
| In b | 0.9106 | 0.5000 | 0.0056 | 0.0091 | 0.0219 | 0.0352 | 0.0220 | 1.74 |
| In a | 0.1479 | 0.0000 | 0.6440 | 0.0073 | 0.0091 | 0.0096 | 0.0086 | 0.68 |
| In a | 0.2156 | 0.0000 | 0.3605 | 0.0112 | 0.0138 | 0.0237 | 0.0163 | 1.28 |
| In a | 0.3366 | 0.0000 | 0.1996 | 0.0086 | 0.0195 | 0.0216 | 0.0166 | 1.31 |
| In a | 0.5043 | 0.0000 | 0.3103 | 0.0137 | 0.0143 | 0.0189 | 0.0156 | 1.23 |

| T (K) | Mean U of Li | Mean U of Na | Mean U of P | Mean U of Cu | Mean U of In |
| --- | --- | --- | --- | --- | --- |
| 0 | 0.0088 | 0.0053 | 0.0027 | 0.0026 | 0.0021 |
| 100 | 0.0106 | 0.0081 | 0.0043 | 0.0054 | 0.0089 |
| 200 | 0.0148 | 0.0139 | 0.0070 | 0.0100 | 0.0172 |
| 300 | 0.0201 | 0.0201 | 0.0100 | 0.0147 | 0.0257 |
| 400 | 0.0257 | 0.0265 | 0.0131 | 0.0195 | 0.0342 |
| 600 | 0.0374 | 0.0394 | 0.0195 | 0.0291 | 0.0512 |
| 900 | 0.0553 | 0.0589 | 0.0290 | 0.0435 | 0.0768 |

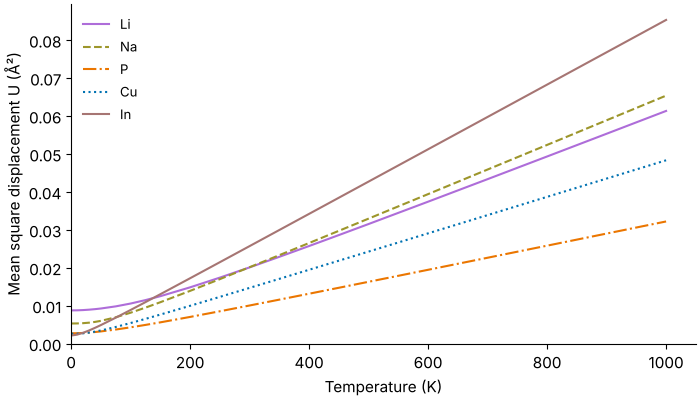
The harmonic mean square displacement along one direction in S25, averaged over directions and over each element's atoms. What remains at 0 K is zero-point motion.

#### The strongest X-ray line, worked through

For 0 0 1, d = 15.7278 Å, so 2θ = 5.61° and sin θ/λ = 0.0318 per Å. Each element's sum is over its atoms in the calculated cell of 48, and holds their phases and thermal factors.

| Element | f (electrons) | Sum, real part | Imaginary part |
| --- | --- | --- | --- |
| Li | 2.87 | 1.203 | 0.280 |
| Na | 10.81 | −1.490 | −3.867 |
| P | 14.77 | −0.478 | −2.989 |
| Cu | 28.77 | 3.548 | −1.262 |
| In | 48.57 | −0.262 | 4.656 |

Adding f times each sum gives |F| = 125.7 electrons. The line's strength is |F|² times the number of equivalent reflections, 2, times the Lorentz and polarisation factor (1 + cos²2θ)/(sin²θ·cos θ) = 830.8. Neutrons have the same form without the factor 1 + cos²2θ.

#### Lines

From 2θ = 3.1° to 70°, 353 distinct reflections reach 1% of the strongest for X-rays or for neutrons. These are the 150 strongest. Reflections that overlap are listed apart.

| h k l | d (Å) | 2θ (°) | Equivalents | X-ray F (electrons) | X-ray strength (strongest = 100) | Neutron F (fm) | Neutron strength (strongest = 100) |
| --- | --- | --- | --- | --- | --- | --- | --- |
| 0 0 1 | 15.7278 | 5.61 | 2 | 125.7 | 100.0 | 26.3 | 100.0 |
| 1 0 0 | 14.5942 | 6.05 | 2 | 38.2 | 8.0 | 2.3 | 0.7 |
| 1 0 −1 | 10.8994 | 8.11 | 2 | 88.6 | 23.8 | 17.4 | 21.0 |
| 1 0 1 | 10.5074 | 8.41 | 2 | 86.4 | 21.0 | 12.9 | 10.7 |
| 0 0 2 | 7.8639 | 11.24 | 2 | 68.5 | 7.3 | 32.8 | 39.0 |
| 2 0 0 | 7.2971 | 12.12 | 2 | 139.9 | 26.3 | 40.4 | 51.2 |
| 1 0 −2 | 7.0315 | 12.58 | 2 | 52.1 | 3.4 | 19.1 | 10.6 |
| 1 0 2 | 6.8191 | 12.97 | 2 | 132.4 | 20.5 | 14.5 | 5.7 |
| 2 0 −1 | 6.7141 | 13.18 | 2 | 134.8 | 20.6 | 30.1 | 24.0 |
| 2 0 1 | 6.5285 | 13.55 | 2 | 100.2 | 10.8 | 32.5 | 26.4 |
| 2 0 2 | 5.2537 | 16.86 | 2 | 103.1 | 7.3 | 35.0 | 20.0 |
| 0 0 3 | 5.2426 | 16.90 | 2 | 171.6 | 20.1 | 24.3 | 9.5 |
| 3 0 −1 | 4.6964 | 18.88 | 2 | 114.6 | 7.1 | 30.7 | 12.3 |
| 3 0 1 | 4.6001 | 19.28 | 2 | 69.1 | 2.5 | 21.7 | 5.9 |
| 2 0 −3 | 4.3337 | 20.48 | 2 | 173.9 | 13.9 | 38.0 | 16.1 |
| 3 0 −2 | 4.2068 | 21.10 | 2 | 169.5 | 12.4 | 32.2 | 10.9 |
| 2 0 3 | 4.1855 | 21.21 | 2 | 199.5 | 17.0 | 40.6 | 17.2 |
| 3 0 2 | 4.0708 | 21.82 | 2 | 120.7 | 5.9 | 27.7 | 7.6 |
| 0 1 0 | 3.9811 | 22.31 | 2 | 144.0 | 8.0 | 3.5 | 0.1 |
| 0 1 1 | 3.8593 | 23.03 | 4 | 93.0 | 6.2 | 4.2 | 0.3 |
| 1 0 −4 | 3.8321 | 23.19 | 2 | 141.9 | 7.1 | 25.5 | 5.7 |
| 1 0 4 | 3.7620 | 23.63 | 2 | 180.2 | 11.1 | 31.4 | 8.3 |
| 1 1 1 | 3.7228 | 23.88 | 4 | 113.1 | 8.5 | 19.5 | 6.3 |
| 4 0 0 | 3.6486 | 24.38 | 2 | 56.4 | 1.0 | 36.4 | 10.5 |
| 3 0 −3 | 3.6331 | 24.48 | 2 | 216.7 | 14.9 | 47.5 | 17.8 |
| 4 0 −1 | 3.5833 | 24.83 | 2 | 142.7 | 6.3 | 31.1 | 7.4 |
| 0 1 2 | 3.5518 | 25.05 | 4 | 181.4 | 19.9 | 25.1 | 9.5 |
| 4 0 1 | 3.5258 | 25.24 | 2 | 22.0 | 0.1 | 42.5 | 13.4 |
| 2 0 −4 | 3.5157 | 25.31 | 2 | 172.4 | 8.8 | 32.6 | 7.9 |
| 2 1 0 | 3.4948 | 25.47 | 4 | 227.5 | 30.2 | 42.9 | 27.0 |
| 1 1 2 | 3.4380 | 25.89 | 4 | 45.4 | 1.2 | 25.5 | 9.2 |
| 2 1 −1 | 3.4244 | 26.00 | 4 | 154.9 | 13.4 | 33.1 | 15.4 |
| 2 0 4 | 3.4095 | 26.11 | 2 | 57.1 | 0.9 | 39.8 | 11.0 |
| 4 0 2 | 3.2642 | 27.30 | 2 | 274.4 | 19.0 | 53.6 | 18.4 |
| 2 1 −2 | 3.2147 | 27.73 | 4 | 69.7 | 2.4 | 24.6 | 7.5 |
| 2 1 2 | 3.1730 | 28.10 | 4 | 85.8 | 3.5 | 27.5 | 9.2 |
| 0 1 3 | 3.1705 | 28.12 | 4 | 64.8 | 2.0 | 22.2 | 6.0 |
| 1 1 3 | 3.0841 | 28.93 | 4 | 72.1 | 2.3 | 28.0 | 9.0 |
| 4 0 −3 | 3.0476 | 29.28 | 2 | 176.8 | 6.8 | 47.9 | 12.9 |
| 3 1 −1 | 3.0368 | 29.39 | 4 | 94.5 | 3.8 | 32.8 | 12.0 |
| 3 1 1 | 3.0103 | 29.65 | 4 | 168.8 | 12.0 | 16.8 | 3.1 |
| 4 0 3 | 2.9445 | 30.33 | 2 | 151.1 | 4.6 | 23.4 | 2.9 |
| 2 1 −3 | 2.9318 | 30.47 | 4 | 155.8 | 9.7 | 10.1 | 1.1 |
| 2 0 −5 | 2.9279 | 30.51 | 2 | 107.0 | 2.3 | 37.8 | 7.4 |
| 3 1 −2 | 2.8915 | 30.90 | 4 | 156.2 | 9.4 | 40.7 | 16.8 |
| 2 1 3 | 2.8846 | 30.98 | 4 | 112.8 | 4.9 | 12.7 | 1.6 |
| 2 0 5 | 2.8508 | 31.35 | 2 | 235.4 | 10.4 | 34.8 | 6.0 |
| 3 1 2 | 2.8462 | 31.40 | 4 | 188.5 | 13.3 | 17.4 | 3.0 |
| 0 1 4 | 2.7975 | 31.97 | 4 | 95.8 | 3.3 | 46.5 | 20.6 |
| 1 1 −4 | 2.7609 | 32.40 | 4 | 138.2 | 6.7 | 14.8 | 2.0 |
| 1 1 4 | 2.7343 | 32.73 | 4 | 192.3 | 12.6 | 38.1 | 13.2 |
| 4 0 −4 | 2.7248 | 32.84 | 2 | 157.2 | 4.2 | 43.6 | 8.6 |
| 4 1 0 | 2.6898 | 33.28 | 4 | 218.2 | 15.7 | 57.4 | 29.1 |
| 3 1 −3 | 2.6836 | 33.36 | 4 | 152.7 | 7.6 | 23.1 | 4.7 |
| 4 1 −1 | 2.6633 | 33.62 | 4 | 35.3 | 0.4 | 34.4 | 10.3 |
| 4 1 1 | 2.6395 | 33.94 | 4 | 216.1 | 14.7 | 40.4 | 13.9 |
| 2 1 −4 | 2.6352 | 33.99 | 4 | 166.6 | 8.7 | 35.4 | 10.7 |
| 4 0 4 | 2.6268 | 34.10 | 2 | 214.5 | 7.2 | 52.6 | 11.7 |
| 0 0 6 | 2.6213 | 34.18 | 2 | 323.5 | 16.3 | 59.7 | 15.0 |
| 2 1 4 | 2.5896 | 34.61 | 4 | 121.9 | 4.5 | 23.8 | 4.6 |
| 4 1 −2 | 2.5664 | 34.93 | 4 | 289.8 | 24.9 | 40.6 | 13.3 |
| 0 1 5 | 2.4681 | 36.37 | 4 | 224.6 | 13.7 | 59.5 | 26.5 |
| 3 1 −4 | 2.4530 | 36.60 | 4 | 205.5 | 11.3 | 20.0 | 2.9 |
| 2 0 6 | 2.4386 | 36.83 | 2 | 154.7 | 3.2 | 53.8 | 10.6 |
| 6 0 0 | 2.4324 | 36.93 | 2 | 275.4 | 9.9 | 51.9 | 9.8 |
| 1 1 5 | 2.4221 | 37.09 | 4 | 138.2 | 5.0 | 37.6 | 10.2 |
| 4 1 −3 | 2.4199 | 37.12 | 4 | 136.1 | 4.8 | 36.2 | 9.5 |
| 3 1 4 | 2.3982 | 37.47 | 4 | 130.6 | 4.3 | 25.7 | 4.7 |
| 4 1 3 | 2.3673 | 37.98 | 4 | 135.6 | 4.5 | 26.7 | 4.9 |
| 2 1 −5 | 2.3587 | 38.12 | 4 | 110.7 | 3.0 | 44.2 | 13.4 |
| 6 0 −2 | 2.3482 | 38.30 | 2 | 200.0 | 4.8 | 0.9 | 0.0 |
| 4 0 5 | 2.3403 | 38.43 | 2 | 304.1 | 11.1 | 70.2 | 16.7 |
| 2 1 5 | 2.3178 | 38.82 | 4 | 241.1 | 13.7 | 33.6 | 7.5 |
| 6 0 2 | 2.3000 | 39.13 | 2 | 163.5 | 3.1 | 46.0 | 6.9 |
| 6 0 −3 | 2.2380 | 40.26 | 2 | 348.9 | 13.2 | 81.7 | 20.8 |
| 4 1 4 | 2.1926 | 41.14 | 4 | 294.3 | 17.9 | 54.3 | 17.7 |
| 6 0 3 | 2.1762 | 41.46 | 2 | 71.3 | 0.5 | 41.7 | 5.1 |
| 1 1 −6 | 2.1749 | 41.49 | 4 | 119.3 | 2.9 | 32.1 | 6.1 |
| 5 1 −3 | 2.1716 | 41.55 | 4 | 206.9 | 8.6 | 41.6 | 10.2 |
| 4 0 −6 | 2.1669 | 41.65 | 2 | 81.1 | 0.7 | 55.1 | 8.9 |
| 1 1 6 | 2.1554 | 41.88 | 4 | 157.3 | 4.9 | 50.3 | 14.7 |
| 5 1 3 | 2.1240 | 42.53 | 4 | 232.6 | 10.4 | 50.3 | 14.3 |
| 2 1 −6 | 2.1149 | 42.72 | 4 | 218.9 | 9.1 | 46.0 | 11.9 |
| 7 0 0 | 2.0849 | 43.37 | 2 | 206.4 | 3.9 | 43.9 | 5.3 |
| 2 1 6 | 2.0795 | 43.48 | 4 | 81.3 | 1.2 | 33.8 | 6.2 |
| 4 1 −5 | 2.0722 | 43.65 | 4 | 351.8 | 22.4 | 96.0 | 49.8 |
| 6 1 −1 | 2.0662 | 43.78 | 4 | 200.2 | 7.2 | 61.1 | 20.1 |
| 6 1 −2 | 2.0226 | 44.77 | 4 | 182.7 | 5.7 | 21.4 | 2.4 |
| 3 1 −6 | 2.0198 | 44.84 | 4 | 146.9 | 3.7 | 33.1 | 5.7 |
| 4 1 5 | 2.0175 | 44.89 | 4 | 131.0 | 2.9 | 46.4 | 11.1 |
| 5 1 4 | 1.9938 | 45.45 | 4 | 235.5 | 9.2 | 55.6 | 15.5 |
| 6 1 2 | 1.9915 | 45.51 | 4 | 107.0 | 1.9 | 32.3 | 5.2 |
| 0 2 0 | 1.9905 | 45.53 | 2 | 691.8 | 39.3 | 179.5 | 80.9 |
| 3 1 6 | 1.9739 | 45.94 | 4 | 200.9 | 6.5 | 54.7 | 14.8 |
| 0 1 7 | 1.9567 | 46.37 | 4 | 167.7 | 4.4 | 49.5 | 11.9 |
| 6 1 −3 | 1.9509 | 46.51 | 4 | 168.3 | 4.4 | 45.0 | 9.8 |
| 0 2 2 | 1.9297 | 47.05 | 4 | 56.6 | 0.5 | 34.5 | 5.6 |
| 2 2 0 | 1.9204 | 47.30 | 4 | 104.8 | 1.7 | 38.8 | 7.1 |
| 5 0 6 | 1.9156 | 47.42 | 2 | 134.4 | 1.4 | 47.3 | 5.2 |
| 6 1 3 | 1.9095 | 47.58 | 4 | 193.7 | 5.6 | 37.3 | 6.5 |
| 2 1 −7 | 1.9052 | 47.70 | 4 | 211.8 | 6.6 | 57.2 | 15.2 |
| 2 1 7 | 1.8750 | 48.51 | 4 | 161.4 | 3.7 | 37.4 | 6.3 |
| 2 2 2 | 1.8614 | 48.89 | 4 | 88.4 | 1.1 | 35.3 | 5.6 |
| 4 1 6 | 1.8524 | 49.14 | 4 | 157.1 | 3.4 | 51.4 | 11.7 |
| 7 1 0 | 1.8469 | 49.30 | 4 | 123.1 | 2.1 | 42.2 | 7.8 |
| 7 1 −1 | 1.8413 | 49.46 | 4 | 57.6 | 0.5 | 33.2 | 4.8 |
| 3 1 −7 | 1.8358 | 49.62 | 4 | 106.5 | 1.5 | 37.3 | 6.0 |
| 7 1 1 | 1.8275 | 49.86 | 4 | 137.3 | 2.5 | 36.1 | 5.6 |
| 6 0 −6 | 1.8166 | 50.18 | 2 | 166.2 | 1.8 | 46.7 | 4.6 |
| 2 2 −3 | 1.8088 | 50.41 | 4 | 139.2 | 2.5 | 38.7 | 6.3 |
| 2 2 3 | 1.7976 | 50.75 | 4 | 140.2 | 2.5 | 38.7 | 6.2 |
| 7 1 2 | 1.7851 | 51.13 | 4 | 105.0 | 1.4 | 44.3 | 8.1 |
| 0 1 8 | 1.7627 | 51.82 | 4 | 153.1 | 2.9 | 36.7 | 5.4 |
| 4 0 −8 | 1.7579 | 51.98 | 2 | 194.9 | 2.3 | 51.5 | 5.3 |
| 4 1 −7 | 1.7478 | 52.30 | 4 | 90.2 | 1.0 | 43.0 | 7.4 |
| 4 2 0 | 1.7474 | 52.31 | 4 | 39.8 | 0.2 | 35.8 | 5.1 |
| 3 2 −3 | 1.7457 | 52.37 | 4 | 149.9 | 2.7 | 43.8 | 7.6 |
| 1 1 8 | 1.7432 | 52.45 | 4 | 173.9 | 3.6 | 48.9 | 9.5 |
| 4 2 1 | 1.7334 | 52.77 | 4 | 30.2 | 0.1 | 38.7 | 5.9 |
| 2 1 −8 | 1.7265 | 53.00 | 4 | 95.9 | 1.1 | 41.6 | 6.7 |
| 2 2 4 | 1.7190 | 53.24 | 4 | 39.2 | 0.2 | 38.5 | 5.7 |
| 2 1 8 | 1.7007 | 53.86 | 4 | 33.8 | 0.1 | 35.8 | 4.9 |
| 4 2 2 | 1.6995 | 53.91 | 4 | 203.2 | 4.6 | 49.6 | 9.3 |
| 4 2 −3 | 1.6665 | 55.06 | 4 | 147.1 | 2.3 | 46.7 | 8.0 |
| 8 1 0 | 1.6584 | 55.35 | 4 | 207.6 | 4.5 | 80.8 | 23.7 |
| 8 1 −1 | 1.6551 | 55.47 | 4 | 69.7 | 0.5 | 41.2 | 6.1 |
| 7 1 −5 | 1.6158 | 56.94 | 4 | 130.8 | 1.7 | 42.1 | 6.2 |
| 8 1 2 | 1.6119 | 57.09 | 4 | 139.6 | 1.9 | 45.5 | 7.2 |
| 4 2 −4 | 1.6073 | 57.27 | 4 | 125.1 | 1.5 | 41.4 | 5.9 |
| 4 2 4 | 1.5865 | 58.10 | 4 | 156.7 | 2.3 | 50.3 | 8.5 |
| 0 2 6 | 1.5853 | 58.14 | 4 | 236.7 | 5.3 | 54.7 | 10.1 |
| 2 2 6 | 1.5420 | 59.94 | 4 | 100.0 | 0.9 | 49.0 | 7.7 |
| 6 2 0 | 1.5405 | 60.01 | 4 | 206.0 | 3.7 | 47.1 | 7.1 |
| 5 1 −8 | 1.5314 | 60.40 | 4 | 83.6 | 0.6 | 39.8 | 5.0 |
| 4 2 5 | 1.5162 | 61.07 | 4 | 218.8 | 4.0 | 63.8 | 12.7 |
| 6 2 2 | 1.5051 | 61.56 | 4 | 130.7 | 1.4 | 44.0 | 6.0 |
| 9 1 1 | 1.4902 | 62.25 | 4 | 93.5 | 0.7 | 59.9 | 10.9 |
| 6 2 −3 | 1.4874 | 62.38 | 4 | 250.5 | 5.1 | 74.4 | 16.7 |
| 4 2 −6 | 1.4659 | 63.40 | 4 | 71.0 | 0.4 | 52.9 | 8.3 |
| 1 1 −10 | 1.4604 | 63.67 | 4 | 131.3 | 1.3 | 42.3 | 5.2 |
| 6 1 −8 | 1.4502 | 64.17 | 4 | 225.1 | 3.8 | 57.1 | 9.5 |
| 7 2 0 | 1.4397 | 64.69 | 4 | 152.5 | 1.7 | 40.9 | 4.8 |
| 1 0 −11 | 1.4281 | 65.28 | 2 | 245.7 | 2.2 | 68.8 | 6.7 |
| 6 1 8 | 1.4055 | 66.47 | 4 | 123.6 | 1.1 | 67.4 | 12.5 |
| 5 1 9 | 1.3837 | 67.66 | 4 | 168.7 | 1.9 | 44.8 | 5.4 |
| 8 1 6 | 1.3808 | 67.81 | 4 | 125.4 | 1.1 | 43.0 | 5.0 |
| 5 2 6 | 1.3803 | 67.85 | 4 | 88.7 | 0.5 | 42.9 | 4.9 |
| 10 1 0 | 1.3703 | 68.41 | 4 | 140.0 | 1.3 | 53.2 | 7.5 |
| 7 1 −8 | 1.3685 | 68.51 | 4 | 98.8 | 0.6 | 42.3 | 4.7 |
| 0 1 11 | 1.3456 | 69.84 | 4 | 112.3 | 0.8 | 88.0 | 20.0 |

### Limits

As a test, six supercells were drawn from the harmonic phonons' own distribution of displacements, with zero-point motion. This is the rms force that the harmonic constants miss in them, as a share of the whole, at the first of 100, 300 and 600 K where it passes 40%. The test's supercell is smaller than the phonons', and has harmonic constants of its own. A large share need not shift an element's mean frequency much.

| T (K) | All atoms of S25 | Li | Na | P | Cu | In |
| --- | --- | --- | --- | --- | --- | --- |
| 600 | 40% | 40% | 38% | 35% | 42% | 46% |

Texture, absorption, anomalous scattering and diffuse scattering are left out. Neutrons are strongly absorbed by natural In, and that absorption is left out. With the force constants interpolated between the supercell's own wave vectors, S25 has imaginary modes down to 0.21i THz, which are left out of any sum that meets them. At q = (0, −1/2, 1/2) in the conventional cell's reciprocal axes, interpolation gives 0.21i THz, and a supercell that holds that wave vector gives 0.20i THz. So the potential has a weak instability there, and values that hang on the lowest modes are unsure. For In in S25 46% of the rms force isn't harmonic at 600 K, so that element's motion is rough from there. No separate long-range electric term is added to the phonons, so the splitting of longitudinal from transverse optical modes is missing at Γ and rough near it.

DFT did not finish relaxing S25, so its peaks' angles, and their shifts in the learned potential's cell, are for a cell that isn't at DFT's minimum.

## Local structure and the atoms' vibrations of polymorph S25

The phonons here are calculated in the learned interatomic potential that was used for the structure search.

Total scattering and X-ray absorption fine structure see distances between atoms, blurred by vibration. Neighbours tend to move together, so the blur is less than their separate motions would give. For two atoms joined by the unit vector d, the mean square relative displacement is σ² = d·U₁·d + d·U₂·d − 2⟨(d·u₁)(d·u₂)⟩, where U is an atom's own mean square displacement and the last term is summed over all the phonons with their phases.

### Polymorph S25

The phonons are the learned potential's, from a supercell of 2160 atoms and a mesh of 16×4×4 wave vectors. Distances are those of its static structure, with no thermal expansion.

#### Near contacts

Each row is a set of contacts that symmetry makes equal, in the first shell of its two elements. Two elements are listed if their shortest distance is within 1.25 times the larger of their nearest-neighbour distances. A shell ends at the widest gap in their distances that begins within 1.35 times the shortest. σ² is in Å². The last column is the share of the two atoms' separate motion at 300 K that their moving together removes.

| Pair | Length (Å) | In the primitive cell | σ² at 20 K | σ² at 100 K | σ² at 200 K | σ² at 300 K | σ² at 450 K | σ² at 600 K | Correlation |
| --- | --- | --- | --- | --- | --- | --- | --- | --- | --- |
| Li–Li | 2.766 | 2 | 0.0136 | 0.0147 | 0.0181 | 0.0231 | 0.0316 | 0.0407 | 31% |
| Li–Li | 2.934 | 1 | 0.0137 | 0.0147 | 0.0180 | 0.0229 | 0.0314 | 0.0404 | 32% |
| Na–Li | 3.024 | 2 | 0.0115 | 0.0129 | 0.0175 | 0.0234 | 0.0331 | 0.0432 | 34% |
| Na–Li | 3.088 | 1 | 0.0104 | 0.0114 | 0.0151 | 0.0200 | 0.0280 | 0.0364 | 30% |
| Na–Li | 3.165 | 2 | 0.0116 | 0.0137 | 0.0193 | 0.0261 | 0.0372 | 0.0486 | 24% |
| Na–Li | 3.238 | 1 | 0.0142 | 0.0165 | 0.0238 | 0.0328 | 0.0471 | 0.0619 | 24% |
| Na–Li | 3.425 | 1 | 0.0115 | 0.0133 | 0.0185 | 0.0249 | 0.0354 | 0.0463 | 20% |
| Na–Li | 3.464 | 1 | 0.0169 | 0.0214 | 0.0333 | 0.0469 | 0.0683 | 0.0901 | 27% |
| Na–Li | 3.480 | 1 | 0.0126 | 0.0163 | 0.0244 | 0.0339 | 0.0488 | 0.0641 | 17% |
| Na–Li | 3.482 | 2 | 0.0134 | 0.0157 | 0.0224 | 0.0307 | 0.0441 | 0.0578 | 23% |
| Na–Li | 3.526 | 2 | 0.0141 | 0.0183 | 0.0280 | 0.0392 | 0.0568 | 0.0747 | 17% |
| Na–Li | 3.660 | 1 | 0.0164 | 0.0199 | 0.0301 | 0.0422 | 0.0612 | 0.0807 | 17% |
| Na–Li | 3.680 | 1 | 0.0137 | 0.0176 | 0.0268 | 0.0373 | 0.0540 | 0.0710 | 15% |
| Na–Li | 3.773 | 1 | 0.0145 | 0.0175 | 0.0259 | 0.0360 | 0.0519 | 0.0682 | 17% |
| Li–P | 2.437 | 1 | 0.0075 | 0.0081 | 0.0096 | 0.0120 | 0.0161 | 0.0206 | 55% |
| Li–P | 2.475 | 1 | 0.0082 | 0.0086 | 0.0102 | 0.0128 | 0.0174 | 0.0223 | 58% |
| Li–P | 2.483 | 1 | 0.0084 | 0.0088 | 0.0106 | 0.0134 | 0.0183 | 0.0235 | 52% |
| Li–P | 2.487 | 1 | 0.0079 | 0.0082 | 0.0097 | 0.0121 | 0.0163 | 0.0208 | 55% |
| Li–P | 2.517 | 1 | 0.0088 | 0.0093 | 0.0114 | 0.0146 | 0.0200 | 0.0257 | 48% |
| Li–P | 2.536 | 2 | 0.0090 | 0.0097 | 0.0122 | 0.0157 | 0.0218 | 0.0281 | 38% |
| Li–P | 2.545 | 2 | 0.0082 | 0.0088 | 0.0107 | 0.0135 | 0.0185 | 0.0237 | 34% |
| Li–P | 2.582 | 1 | 0.0087 | 0.0093 | 0.0116 | 0.0149 | 0.0205 | 0.0264 | 40% |
| Li–P | 2.606 | 2 | 0.0096 | 0.0105 | 0.0136 | 0.0177 | 0.0247 | 0.0321 | 35% |
| Li–P | 2.607 | 2 | 0.0095 | 0.0103 | 0.0133 | 0.0173 | 0.0241 | 0.0312 | 33% |
| Li–P | 2.611 | 2 | 0.0090 | 0.0098 | 0.0124 | 0.0160 | 0.0221 | 0.0286 | 27% |
| Li–P | 2.639 | 1 | 0.0112 | 0.0127 | 0.0174 | 0.0235 | 0.0333 | 0.0435 | 26% |
| Li–P | 2.659 | 2 | 0.0106 | 0.0117 | 0.0156 | 0.0208 | 0.0293 | 0.0381 | 31% |
| Li–P | 2.682 | 1 | 0.0109 | 0.0122 | 0.0165 | 0.0221 | 0.0312 | 0.0407 | 31% |
| Li–P | 2.709 | 2 | 0.0123 | 0.0142 | 0.0200 | 0.0273 | 0.0391 | 0.0512 | 24% |
| Li–P | 2.718 | 2 | 0.0132 | 0.0155 | 0.0226 | 0.0311 | 0.0447 | 0.0587 | 28% |
| Li–P | 2.722 | 1 | 0.0118 | 0.0137 | 0.0193 | 0.0262 | 0.0374 | 0.0490 | 26% |
| Li–P | 2.743 | 1 | 0.0098 | 0.0111 | 0.0149 | 0.0197 | 0.0277 | 0.0360 | 18% |
| Li–P | 2.763 | 1 | 0.0137 | 0.0161 | 0.0235 | 0.0325 | 0.0468 | 0.0615 | 19% |
| Li–Cu | 2.401 | 1 | 0.0066 | 0.0071 | 0.0086 | 0.0108 | 0.0145 | 0.0186 | 55% |
| Li–Cu | 2.453 | 1 | 0.0076 | 0.0080 | 0.0095 | 0.0120 | 0.0163 | 0.0209 | 58% |
| Li–Cu | 2.551 | 1 | 0.0079 | 0.0085 | 0.0106 | 0.0136 | 0.0187 | 0.0242 | 45% |
| Li–Cu | 2.567 | 2 | 0.0080 | 0.0086 | 0.0107 | 0.0138 | 0.0190 | 0.0245 | 43% |
| Li–Cu | 2.570 | 2 | 0.0091 | 0.0098 | 0.0127 | 0.0167 | 0.0233 | 0.0303 | 43% |
| Li–Cu | 2.576 | 1 | 0.0085 | 0.0093 | 0.0119 | 0.0154 | 0.0215 | 0.0278 | 49% |
| Li–Cu | 2.582 | 1 | 0.0084 | 0.0090 | 0.0113 | 0.0146 | 0.0202 | 0.0261 | 45% |
| Li–Cu | 2.612 | 2 | 0.0093 | 0.0105 | 0.0139 | 0.0185 | 0.0261 | 0.0339 | 38% |
| Li–Cu | 2.633 | 1 | 0.0100 | 0.0111 | 0.0150 | 0.0200 | 0.0283 | 0.0369 | 48% |
| Li–Cu | 2.648 | 2 | 0.0084 | 0.0098 | 0.0131 | 0.0174 | 0.0244 | 0.0318 | 34% |
| Li–Cu | 2.678 | 1 | 0.0100 | 0.0114 | 0.0156 | 0.0209 | 0.0297 | 0.0388 | 39% |
| Li–Cu | 2.684 | 2 | 0.0090 | 0.0103 | 0.0139 | 0.0185 | 0.0261 | 0.0341 | 37% |
| Li–Cu | 2.719 | 1 | 0.0089 | 0.0103 | 0.0141 | 0.0189 | 0.0266 | 0.0347 | 37% |
| Li–Cu | 3.021 | 2 | 0.0094 | 0.0119 | 0.0173 | 0.0236 | 0.0337 | 0.0441 | 16% |
| Li–In | 2.725 | 1 | 0.0068 | 0.0089 | 0.0125 | 0.0166 | 0.0234 | 0.0304 | 48% |
| Li–In | 2.880 | 2 | 0.0086 | 0.0096 | 0.0127 | 0.0168 | 0.0236 | 0.0307 | 51% |
| Li–In | 2.898 | 2 | 0.0075 | 0.0082 | 0.0105 | 0.0135 | 0.0187 | 0.0242 | 38% |
| Li–In | 2.968 | 2 | 0.0087 | 0.0105 | 0.0146 | 0.0197 | 0.0279 | 0.0365 | 39% |
| Li–In | 3.016 | 2 | 0.0106 | 0.0117 | 0.0162 | 0.0219 | 0.0312 | 0.0408 | 35% |
| Li–In | 3.078 | 1 | 0.0107 | 0.0132 | 0.0194 | 0.0268 | 0.0386 | 0.0507 | 25% |
| Li–In | 3.114 | 2 | 0.0114 | 0.0207 | 0.0346 | 0.0496 | 0.0728 | 0.0963 | 32% |
| Li–In | 3.203 | 2 | 0.0108 | 0.0137 | 0.0203 | 0.0282 | 0.0406 | 0.0533 | 25% |
| Li–In | 3.213 | 2 | 0.0117 | 0.0134 | 0.0193 | 0.0266 | 0.0382 | 0.0502 | 29% |
| Li–In | 3.381 | 2 | 0.0111 | 0.0177 | 0.0286 | 0.0406 | 0.0592 | 0.0782 | 27% |
| Li–In | 3.465 | 1 | 0.0149 | 0.0199 | 0.0318 | 0.0452 | 0.0662 | 0.0875 | 16% |
| Na–Na | 3.281 | 2 | 0.0088 | 0.0115 | 0.0184 | 0.0261 | 0.0383 | 0.0506 | 35% |
| Na–Na | 3.357 | 2 | 0.0088 | 0.0111 | 0.0176 | 0.0249 | 0.0364 | 0.0481 | 28% |
| Na–Na | 3.362 | 2 | 0.0087 | 0.0110 | 0.0174 | 0.0247 | 0.0361 | 0.0476 | 28% |
| Na–Na | 3.403 | 2 | 0.0089 | 0.0116 | 0.0186 | 0.0264 | 0.0387 | 0.0511 | 29% |
| Na–Na | 3.478 | 2 | 0.0092 | 0.0120 | 0.0193 | 0.0275 | 0.0403 | 0.0532 | 25% |
| Na–Na | 3.940 | 1 | 0.0092 | 0.0121 | 0.0196 | 0.0280 | 0.0410 | 0.0542 | 17% |
| Na–Na | 4.004 | 1 | 0.0105 | 0.0144 | 0.0239 | 0.0345 | 0.0508 | 0.0672 | 11% |
| Na–Na | 4.004 | 1 | 0.0115 | 0.0167 | 0.0285 | 0.0413 | 0.0609 | 0.0808 | 12% |
| Na–Na | 4.004 | 1 | 0.0098 | 0.0132 | 0.0217 | 0.0311 | 0.0457 | 0.0605 | 9% |
| Na–Na | 4.004 | 1 | 0.0123 | 0.0185 | 0.0320 | 0.0466 | 0.0689 | 0.0914 | 13% |
| Na–Na | 4.004 | 1 | 0.0101 | 0.0134 | 0.0220 | 0.0315 | 0.0463 | 0.0613 | 11% |
| Na–Na | 4.004 | 1 | 0.0105 | 0.0147 | 0.0246 | 0.0354 | 0.0522 | 0.0692 | 9% |
| Na–Na | 4.004 | 1 | 0.0093 | 0.0123 | 0.0199 | 0.0285 | 0.0418 | 0.0553 | 12% |
| Na–Na | 4.004 | 1 | 0.0112 | 0.0161 | 0.0274 | 0.0397 | 0.0585 | 0.0776 | 12% |
| Na–Na | 4.193 | 1 | 0.0113 | 0.0172 | 0.0297 | 0.0431 | 0.0637 | 0.0844 | 10% |
| Na–Na | 4.399 | 1 | 0.0099 | 0.0142 | 0.0237 | 0.0342 | 0.0503 | 0.0667 | 11% |
| Na–P | 2.825 | 1 | 0.0058 | 0.0066 | 0.0095 | 0.0130 | 0.0187 | 0.0246 | 55% |
| Na–P | 2.876 | 2 | 0.0062 | 0.0075 | 0.0113 | 0.0157 | 0.0227 | 0.0299 | 44% |
| Na–P | 2.888 | 1 | 0.0058 | 0.0068 | 0.0099 | 0.0137 | 0.0197 | 0.0259 | 38% |
| Na–P | 2.902 | 1 | 0.0060 | 0.0071 | 0.0104 | 0.0144 | 0.0208 | 0.0274 | 43% |
| Na–P | 2.914 | 1 | 0.0065 | 0.0079 | 0.0119 | 0.0167 | 0.0242 | 0.0319 | 45% |
| Na–P | 2.933 | 2 | 0.0064 | 0.0077 | 0.0117 | 0.0163 | 0.0236 | 0.0311 | 33% |
| Na–P | 2.943 | 1 | 0.0067 | 0.0081 | 0.0123 | 0.0172 | 0.0250 | 0.0330 | 42% |
| Na–P | 2.946 | 2 | 0.0069 | 0.0088 | 0.0138 | 0.0196 | 0.0285 | 0.0376 | 36% |
| Na–P | 2.948 | 1 | 0.0066 | 0.0081 | 0.0123 | 0.0173 | 0.0251 | 0.0331 | 34% |
| Na–P | 2.991 | 2 | 0.0069 | 0.0086 | 0.0133 | 0.0187 | 0.0273 | 0.0360 | 28% |
| Na–P | 2.991 | 2 | 0.0072 | 0.0092 | 0.0145 | 0.0205 | 0.0299 | 0.0395 | 33% |
| Na–P | 2.993 | 2 | 0.0068 | 0.0087 | 0.0137 | 0.0193 | 0.0281 | 0.0371 | 29% |
| Na–P | 3.029 | 1 | 0.0073 | 0.0095 | 0.0150 | 0.0213 | 0.0312 | 0.0412 | 28% |
| Na–P | 3.030 | 2 | 0.0068 | 0.0086 | 0.0134 | 0.0190 | 0.0276 | 0.0364 | 23% |
| Na–P | 3.035 | 2 | 0.0071 | 0.0091 | 0.0144 | 0.0203 | 0.0297 | 0.0392 | 25% |
| Na–P | 3.041 | 2 | 0.0070 | 0.0093 | 0.0146 | 0.0208 | 0.0303 | 0.0400 | 28% |
| Na–P | 3.045 | 2 | 0.0072 | 0.0092 | 0.0144 | 0.0204 | 0.0297 | 0.0392 | 24% |
| Na–P | 3.056 | 2 | 0.0071 | 0.0089 | 0.0140 | 0.0198 | 0.0288 | 0.0380 | 25% |
| Na–P | 3.127 | 2 | 0.0079 | 0.0108 | 0.0176 | 0.0252 | 0.0369 | 0.0489 | 19% |
| Na–P | 3.198 | 2 | 0.0080 | 0.0115 | 0.0192 | 0.0275 | 0.0405 | 0.0535 | 13% |
| Na–P | 3.207 | 1 | 0.0105 | 0.0169 | 0.0295 | 0.0430 | 0.0637 | 0.0846 | 11% |
| Na–P | 3.325 | 2 | 0.0100 | 0.0154 | 0.0267 | 0.0388 | 0.0573 | 0.0760 | 7% |
| Na–P | 3.444 | 2 | 0.0096 | 0.0156 | 0.0272 | 0.0397 | 0.0586 | 0.0778 | 8% |
| Na–Cu | 2.721 | 1 | 0.0050 | 0.0060 | 0.0090 | 0.0125 | 0.0182 | 0.0239 | 58% |
| Na–Cu | 2.877 | 1 | 0.0057 | 0.0071 | 0.0112 | 0.0158 | 0.0230 | 0.0304 | 46% |
| Na–Cu | 2.884 | 1 | 0.0057 | 0.0075 | 0.0118 | 0.0168 | 0.0246 | 0.0325 | 42% |
| Na–Cu | 2.970 | 1 | 0.0063 | 0.0083 | 0.0135 | 0.0192 | 0.0282 | 0.0373 | 38% |
| Na–Cu | 2.982 | 2 | 0.0060 | 0.0077 | 0.0123 | 0.0175 | 0.0256 | 0.0339 | 35% |
| Na–Cu | 2.991 | 1 | 0.0063 | 0.0081 | 0.0130 | 0.0185 | 0.0271 | 0.0358 | 37% |
| Na–Cu | 3.001 | 1 | 0.0062 | 0.0085 | 0.0138 | 0.0197 | 0.0289 | 0.0382 | 36% |
| Na–Cu | 3.004 | 1 | 0.0068 | 0.0092 | 0.0151 | 0.0217 | 0.0319 | 0.0423 | 40% |
| Na–Cu | 3.007 | 1 | 0.0062 | 0.0088 | 0.0145 | 0.0209 | 0.0306 | 0.0405 | 40% |
| Na–Cu | 3.085 | 2 | 0.0066 | 0.0091 | 0.0149 | 0.0214 | 0.0315 | 0.0417 | 29% |
| Na–Cu | 3.096 | 1 | 0.0088 | 0.0145 | 0.0257 | 0.0375 | 0.0556 | 0.0739 | 49% |
| Na–Cu | 3.136 | 2 | 0.0068 | 0.0097 | 0.0162 | 0.0233 | 0.0343 | 0.0455 | 27% |
| Na–Cu | 3.192 | 2 | 0.0076 | 0.0113 | 0.0194 | 0.0281 | 0.0415 | 0.0550 | 24% |
| Na–Cu | 3.275 | 2 | 0.0075 | 0.0113 | 0.0194 | 0.0281 | 0.0416 | 0.0551 | 22% |
| Na–Cu | 3.281 | 2 | 0.0085 | 0.0146 | 0.0259 | 0.0379 | 0.0562 | 0.0747 | 14% |
| Na–Cu | 3.410 | 1 | 0.0106 | 0.0206 | 0.0377 | 0.0556 | 0.0827 | 0.1100 | 4% |
| Na–In | 3.298 | 2 | 0.0061 | 0.0081 | 0.0134 | 0.0192 | 0.0283 | 0.0374 | 32% |
| Na–In | 3.321 | 1 | 0.0055 | 0.0074 | 0.0119 | 0.0170 | 0.0250 | 0.0331 | 34% |
| Na–In | 3.322 | 1 | 0.0062 | 0.0088 | 0.0147 | 0.0211 | 0.0311 | 0.0412 | 35% |
| Na–In | 3.354 | 1 | 0.0052 | 0.0068 | 0.0108 | 0.0154 | 0.0226 | 0.0298 | 30% |
| Na–In | 3.361 | 2 | 0.0059 | 0.0078 | 0.0128 | 0.0183 | 0.0269 | 0.0357 | 29% |
| Na–In | 3.363 | 1 | 0.0052 | 0.0069 | 0.0110 | 0.0156 | 0.0228 | 0.0301 | 29% |
| Na–In | 3.455 | 2 | 0.0076 | 0.0125 | 0.0220 | 0.0321 | 0.0476 | 0.0632 | 26% |
| Na–In | 3.466 | 2 | 0.0078 | 0.0132 | 0.0234 | 0.0342 | 0.0507 | 0.0673 | 33% |
| Na–In | 3.492 | 2 | 0.0068 | 0.0105 | 0.0180 | 0.0262 | 0.0387 | 0.0513 | 24% |
| Na–In | 3.523 | 1 | 0.0073 | 0.0115 | 0.0201 | 0.0292 | 0.0433 | 0.0574 | 25% |
| Na–In | 3.580 | 2 | 0.0108 | 0.0265 | 0.0501 | 0.0742 | 0.1107 | 0.1474 | 33% |
| Na–In | 3.622 | 2 | 0.0077 | 0.0124 | 0.0219 | 0.0320 | 0.0475 | 0.0630 | 22% |
| Na–In | 3.624 | 1 | 0.0066 | 0.0102 | 0.0175 | 0.0255 | 0.0376 | 0.0499 | 23% |
| Na–In | 3.987 | 2 | 0.0098 | 0.0210 | 0.0390 | 0.0576 | 0.0858 | 0.1142 | 11% |
| Cu–P | 2.252 | 2 | 0.0025 | 0.0028 | 0.0035 | 0.0046 | 0.0064 | 0.0083 | 73% |
| Cu–P | 2.293 | 2 | 0.0028 | 0.0030 | 0.0040 | 0.0052 | 0.0073 | 0.0095 | 68% |
| Cu–P | 2.294 | 1 | 0.0028 | 0.0030 | 0.0039 | 0.0051 | 0.0072 | 0.0093 | 74% |
| Cu–P | 2.304 | 2 | 0.0028 | 0.0031 | 0.0041 | 0.0054 | 0.0075 | 0.0098 | 64% |
| Cu–P | 2.306 | 2 | 0.0029 | 0.0032 | 0.0042 | 0.0056 | 0.0079 | 0.0103 | 67% |
| Cu–P | 2.308 | 1 | 0.0029 | 0.0032 | 0.0043 | 0.0057 | 0.0081 | 0.0105 | 68% |
| Cu–P | 2.327 | 1 | 0.0031 | 0.0033 | 0.0044 | 0.0059 | 0.0083 | 0.0108 | 71% |
| Cu–P | 2.329 | 1 | 0.0032 | 0.0038 | 0.0054 | 0.0073 | 0.0104 | 0.0137 | 71% |
| Cu–P | 2.336 | 2 | 0.0031 | 0.0034 | 0.0046 | 0.0062 | 0.0088 | 0.0115 | 60% |
| Cu–P | 2.338 | 2 | 0.0032 | 0.0036 | 0.0050 | 0.0068 | 0.0097 | 0.0127 | 65% |
| Cu–P | 2.339 | 1 | 0.0031 | 0.0034 | 0.0046 | 0.0062 | 0.0088 | 0.0115 | 63% |
| Cu–P | 2.345 | 2 | 0.0032 | 0.0036 | 0.0050 | 0.0067 | 0.0096 | 0.0125 | 62% |
| Cu–P | 2.374 | 1 | 0.0034 | 0.0041 | 0.0059 | 0.0081 | 0.0117 | 0.0154 | 63% |
| Cu–P | 2.376 | 1 | 0.0035 | 0.0040 | 0.0058 | 0.0080 | 0.0114 | 0.0150 | 71% |
| Cu–P | 2.392 | 1 | 0.0037 | 0.0045 | 0.0067 | 0.0093 | 0.0134 | 0.0177 | 69% |
| Cu–P | 2.400 | 1 | 0.0036 | 0.0045 | 0.0067 | 0.0093 | 0.0134 | 0.0176 | 60% |
| Cu–P | 2.420 | 2 | 0.0039 | 0.0049 | 0.0075 | 0.0105 | 0.0152 | 0.0200 | 52% |
| In–P | 2.551 | 2 | 0.0025 | 0.0026 | 0.0034 | 0.0045 | 0.0063 | 0.0082 | 72% |
| In–P | 2.553 | 1 | 0.0025 | 0.0029 | 0.0040 | 0.0053 | 0.0075 | 0.0098 | 71% |
| In–P | 2.558 | 2 | 0.0025 | 0.0027 | 0.0035 | 0.0046 | 0.0065 | 0.0085 | 72% |
| In–P | 2.566 | 2 | 0.0025 | 0.0029 | 0.0039 | 0.0052 | 0.0074 | 0.0097 | 79% |
| In–P | 2.582 | 1 | 0.0027 | 0.0029 | 0.0040 | 0.0053 | 0.0076 | 0.0099 | 78% |
| In–P | 2.582 | 1 | 0.0025 | 0.0028 | 0.0038 | 0.0051 | 0.0073 | 0.0095 | 72% |
| In–P | 2.609 | 1 | 0.0026 | 0.0030 | 0.0042 | 0.0056 | 0.0080 | 0.0105 | 68% |
| In–P | 2.612 | 1 | 0.0027 | 0.0031 | 0.0042 | 0.0057 | 0.0082 | 0.0107 | 70% |
| In–P | 2.620 | 1 | 0.0027 | 0.0031 | 0.0042 | 0.0057 | 0.0081 | 0.0107 | 66% |
| In–P | 2.629 | 1 | 0.0030 | 0.0040 | 0.0061 | 0.0085 | 0.0123 | 0.0162 | 76% |
| In–P | 2.641 | 1 | 0.0032 | 0.0037 | 0.0053 | 0.0073 | 0.0105 | 0.0138 | 76% |
| In–P | 2.658 | 1 | 0.0030 | 0.0034 | 0.0048 | 0.0065 | 0.0093 | 0.0123 | 71% |
| In–P | 2.671 | 2 | 0.0030 | 0.0036 | 0.0053 | 0.0073 | 0.0106 | 0.0139 | 72% |
| Cu–Cu | 2.510 | 1 | 0.0032 | 0.0042 | 0.0068 | 0.0097 | 0.0142 | 0.0187 | 69% |
| Cu–Cu | 2.535 | 2 | 0.0032 | 0.0044 | 0.0072 | 0.0103 | 0.0151 | 0.0200 | 55% |
| Cu–Cu | 2.542 | 2 | 0.0035 | 0.0052 | 0.0087 | 0.0126 | 0.0185 | 0.0245 | 58% |
| Cu–Cu | 2.726 | 2 | 0.0044 | 0.0070 | 0.0122 | 0.0178 | 0.0264 | 0.0350 | 27% |
| Cu–Cu | 3.067 | 1 | 0.0067 | 0.0133 | 0.0248 | 0.0366 | 0.0546 | 0.0726 | 6% |
| Cu–Cu | 3.109 | 1 | 0.0086 | 0.0227 | 0.0436 | 0.0648 | 0.0969 | 0.1290 | −14% |
| Cu–Cu | 3.126 | 2 | 0.0052 | 0.0093 | 0.0169 | 0.0249 | 0.0369 | 0.0491 | 6% |
| In–Cu | 2.609 | 2 | 0.0026 | 0.0035 | 0.0057 | 0.0082 | 0.0120 | 0.0158 | 74% |
| In–Cu | 2.655 | 1 | 0.0029 | 0.0045 | 0.0077 | 0.0112 | 0.0165 | 0.0218 | 75% |
| In–Cu | 2.718 | 1 | 0.0031 | 0.0048 | 0.0083 | 0.0121 | 0.0179 | 0.0238 | 54% |
| In–Cu | 2.843 | 2 | 0.0043 | 0.0081 | 0.0149 | 0.0219 | 0.0326 | 0.0434 | 47% |
| In–Cu | 2.870 | 2 | 0.0044 | 0.0089 | 0.0164 | 0.0242 | 0.0360 | 0.0479 | 30% |
| In–Cu | 2.965 | 2 | 0.0046 | 0.0093 | 0.0173 | 0.0255 | 0.0380 | 0.0506 | 22% |
| In–Cu | 3.093 | 2 | 0.0048 | 0.0100 | 0.0186 | 0.0275 | 0.0409 | 0.0545 | 28% |
| In–Cu | 3.231 | 1 | 0.0073 | 0.0193 | 0.0372 | 0.0555 | 0.0829 | 0.1104 | 6% |
| In–Cu | 3.414 | 2 | 0.0068 | 0.0194 | 0.0374 | 0.0556 | 0.0832 | 0.1108 | 15% |
| In–In | 2.843 | 1 | 0.0021 | 0.0033 | 0.0056 | 0.0080 | 0.0119 | 0.0157 | 79% |
| In–In | 2.920 | 1 | 0.0024 | 0.0035 | 0.0061 | 0.0088 | 0.0130 | 0.0173 | 76% |
| In–In | 2.953 | 2 | 0.0029 | 0.0052 | 0.0093 | 0.0137 | 0.0203 | 0.0270 | 87% |
| In–In | 2.982 | 1 | 0.0027 | 0.0045 | 0.0081 | 0.0118 | 0.0176 | 0.0233 | 62% |
| In–In | 2.995 | 2 | 0.0033 | 0.0072 | 0.0134 | 0.0197 | 0.0294 | 0.0391 | 88% |
| In–In | 2.997 | 1 | 0.0026 | 0.0044 | 0.0078 | 0.0114 | 0.0169 | 0.0224 | 61% |
| In–In | 3.012 | 2 | 0.0042 | 0.0117 | 0.0223 | 0.0332 | 0.0496 | 0.0661 | 69% |
| In–In | 3.054 | 1 | 0.0029 | 0.0051 | 0.0093 | 0.0137 | 0.0203 | 0.0270 | 55% |

Where a shell is narrow, a measurement sees its thermal σ² and the static variance of its lengths added together. By kind, and split at any gap of over 0.2 Å, these are:

| Pair | Contacts in the primitive cell | Mean length (Å) | Static variance (Å²) | Thermal σ² at 20 K (Å²) | At 300 K | Range of lengths (Å) | Range of σ² at 300 K |
| --- | --- | --- | --- | --- | --- | --- | --- |
| Li–Li | 3 | 2.822 | 0.0063 | 0.0136 | 0.0230 | 2.766 to 2.934 | 0.0229 to 0.0231 |
| Na–Li | 16 | 3.388 | 0.0535 | 0.0132 | 0.0321 | 3.024 to 3.773 | 0.0200 to 0.0469 |
| Li–P | 27 | 2.612 | 0.0080 | 0.0100 | 0.0194 | 2.437 to 2.763 | 0.0120 to 0.0325 |
| Li–Cu from 2.40 Å | 18 | 2.598 | 0.0060 | 0.0086 | 0.0164 | 2.401 to 2.719 | 0.0108 to 0.0209 |
| Li–Cu from 3.02 Å | 2 | 3.021 | 0.0000 | 0.0094 | 0.0236 | 3.021 to 3.021 | 0.0236 to 0.0236 |
| Li–In | 19 | 3.085 | 0.0370 | 0.0102 | 0.0275 | 2.725 to 3.465 | 0.0135 to 0.0496 |
| Na–Na from 3.28 Å | 10 | 3.376 | 0.0041 | 0.0089 | 0.0259 | 3.281 to 3.478 | 0.0247 to 0.0275 |
| Na–Na from 3.94 Å | 10 | 4.016 | 0.0038 | 0.0106 | 0.0360 | 3.940 to 4.193 | 0.0280 to 0.0466 |
| Na–Na from 4.40 Å | 1 | 4.399 | 0.0000 | 0.0099 | 0.0342 | 4.399 to 4.399 | 0.0342 to 0.0342 |
| Na–P | 38 | 3.045 | 0.0214 | 0.0073 | 0.0221 | 2.825 to 3.444 | 0.0130 to 0.0430 |
| Na–Cu | 22 | 3.085 | 0.0255 | 0.0070 | 0.0251 | 2.721 to 3.410 | 0.0125 to 0.0556 |
| Na–In from 3.30 Å | 20 | 3.453 | 0.0122 | 0.0071 | 0.0298 | 3.298 to 3.624 | 0.0154 to 0.0742 |
| Na–In from 3.99 Å | 2 | 3.987 | 0.0000 | 0.0098 | 0.0576 | 3.987 to 3.987 | 0.0576 to 0.0576 |
| Cu–P | 25 | 2.333 | 0.0019 | 0.0031 | 0.0067 | 2.252 to 2.420 | 0.0046 to 0.0105 |
| In–P | 17 | 2.599 | 0.0018 | 0.0027 | 0.0058 | 2.551 to 2.671 | 0.0045 to 0.0085 |
| Cu–Cu from 2.51 Å | 7 | 2.588 | 0.0077 | 0.0037 | 0.0130 | 2.510 to 2.726 | 0.0097 to 0.0178 |
| Cu–Cu from 3.07 Å | 4 | 3.107 | 0.0006 | 0.0065 | 0.0378 | 3.067 to 3.126 | 0.0249 to 0.0648 |
| In–Cu | 15 | 2.946 | 0.0640 | 0.0046 | 0.0270 | 2.609 to 3.414 | 0.0082 to 0.0556 |
| In–In | 11 | 2.974 | 0.0029 | 0.0031 | 0.0170 | 2.843 to 3.054 | 0.0080 to 0.0332 |

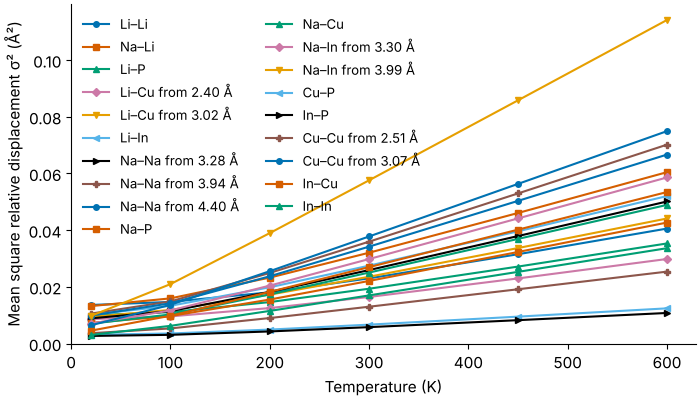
The mean σ² of each kind of near contact in S25. A stiff bond has a small value that rises slowly.

#### Pair distribution

Every pair within 13.5 Å adds a Gaussian of variance σ² at its distance. With ρᵢⱼ(r) the pairs of two elements per Å and per atom, each counted from both of its atoms, ρ the atoms per Å³ and w an element's weight, G(r) = Σ wᵢ·wⱼ·ρᵢⱼ(r)/(⟨w⟩²·r) − 4πr·ρ. Here ρ = 1/18.766. For X-rays w is taken as the atomic number, and for neutrons it is the natural element's scattering length in pymatgen's table. That length is negative for Li, whose pairs with the other elements give negative peaks. At 300 K, in 1/Å²:

| r (Å) | X-rays | neutrons |
| --- | --- | --- |
| 1.20 | −0.80 | −0.80 |
| 1.30 | −0.87 | −0.87 |
| 1.40 | −0.94 | −0.94 |
| 1.50 | −1.00 | −1.00 |
| 1.60 | −1.07 | −1.07 |
| 1.70 | −1.14 | −1.14 |
| 1.80 | −1.20 | −1.21 |
| 1.90 | −1.27 | −1.27 |
| 2.00 | −1.34 | −1.34 |
| 2.10 | −1.35 | −1.27 |
| 2.20 | −0.81 | 0.32 |
| 2.30 | 0.26 | 3.12 |
| 2.40 | 0.08 | 1.66 |
| 2.50 | 0.82 | 0.40 |
| 2.60 | 1.81 | 0.48 |
| 2.70 | 0.92 | −0.29 |
| 2.80 | 0.96 | 0.00 |
| 2.90 | 1.87 | 0.95 |
| 3.00 | 1.92 | 1.33 |
| 3.10 | 0.91 | 0.85 |
| 3.20 | −0.12 | 0.08 |
| 3.30 | −0.64 | −0.55 |
| 3.40 | −0.91 | −1.04 |
| 3.50 | −1.10 | −1.42 |
| 3.60 | −1.19 | −1.63 |
| 3.70 | −1.12 | −1.57 |
| 3.80 | −0.76 | −0.94 |
| 3.90 | 0.14 | 0.75 |
| 4.00 | 0.97 | 2.32 |
| 4.10 | 0.89 | 1.84 |
| 4.20 | 0.63 | 0.96 |
| 4.30 | 0.27 | 0.44 |
| 4.40 | −0.35 | −0.13 |
| 4.50 | −0.48 | −0.13 |
| 4.60 | −0.01 | 0.35 |
| 4.70 | 0.47 | 0.43 |
| 4.80 | 0.70 | 0.23 |
| 4.90 | 0.73 | 0.21 |
| 5.00 | 0.67 | 0.18 |
| 5.10 | 0.53 | −0.09 |
| 5.20 | 0.25 | −0.45 |
| 5.30 | −0.19 | −0.76 |
| 5.40 | −0.61 | −1.00 |
| 5.50 | −0.87 | −1.12 |
| 5.60 | −0.99 | −1.07 |
| 5.70 | −0.93 | −0.76 |
| 5.80 | −0.61 | −0.27 |
| 5.90 | −0.15 | 0.18 |
| 6.00 | 0.28 | 0.61 |
| 6.10 | 0.62 | 0.88 |
| 6.20 | 0.77 | 0.61 |
| 6.30 | 0.74 | 0.17 |
| 6.40 | 0.58 | −0.10 |
| 6.50 | 0.28 | −0.35 |
| 6.60 | −0.11 | −0.62 |
| 6.70 | −0.52 | −0.79 |
| 6.80 | −0.67 | −0.50 |
| 6.90 | −0.38 | 0.28 |
| 7.00 | 0.12 | 1.01 |
| 7.10 | 0.42 | 1.20 |
| 7.20 | 0.25 | 0.73 |
| 7.30 | −0.26 | −0.03 |
| 7.40 | −0.68 | −0.65 |
| 7.50 | −0.89 | −1.03 |
| 7.60 | −0.89 | −1.20 |
| 7.70 | −0.68 | −1.08 |
| 7.80 | −0.36 | −0.66 |
| 7.90 | 0.01 | 0.05 |
| 8.00 | 0.32 | 0.69 |

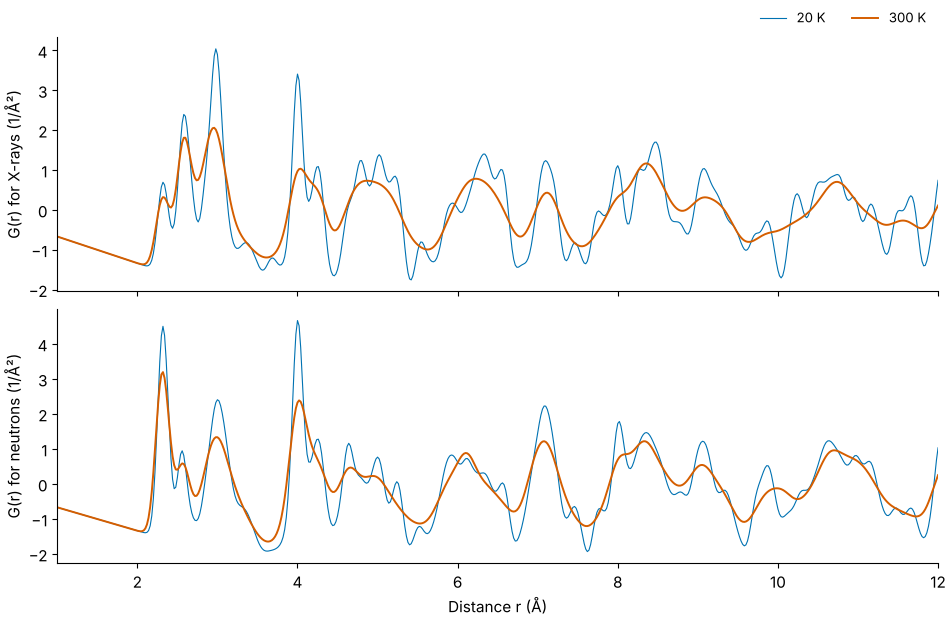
The reduced pair distribution function of S25 at 20 and 300 K, weighted for X-rays and for neutrons. The peaks' widths come from harmonic vibration alone, with no instrument's blur.

#### Kinetic energies and isotopes

An atom's kinetic energy K is half of its share of every mode's energy, and its mean force constant is its mass times its mean square angular frequency. K exceeds the classical 3kT/2 by an amount that, when hot, goes as the force constant over the mass, so among one element's sites the stiffest draws the heavy isotopes most. Modes too soft to count elsewhere are given their classical energy here. For a nominal isotope one unit heavier than the element's mean mass m, whether or not it has one, ln β = (K/kT − 3/2)/(m + 1), to first order in the mass. For the first site below at 300 K that is (44.362/25.852 − 1.5)/(6.94 + 1) = 27.20×10⁻³. Between two phases at equilibrium the difference of their 1000 ln β is the vibrational part of the fractionation, per thousand. In the heaviest elements the nucleus's size matters more.

| Element | Atoms | Nearest neighbour (Å) | K at 20 K (meV) | K at 300 K | K at 600 K | Force constant (N/m) | 1000 ln β at 300 K | At 600 K |
| --- | --- | --- | --- | --- | --- | --- | --- | --- |
| Li | 1 | 2.517 | 24.874 | 44.362 | 80.425 | 32 | 27.20 | 6.99 |
| Li | 1 | 2.536 | 27.503 | 45.445 | 80.994 | 38 | 32.48 | 8.38 |
| Li | 1 | 2.576 | 25.243 | 44.411 | 80.447 | 32 | 27.44 | 7.04 |
| Li | 1 | 2.487 | 34.207 | 48.615 | 82.679 | 57 | 47.92 | 12.48 |
| Li | 1 | 2.401 | 33.172 | 48.274 | 82.515 | 55 | 46.26 | 12.08 |
| Li | 1 | 2.437 | 33.881 | 48.425 | 82.576 | 56 | 47.00 | 12.23 |
| Li | 1 | 2.633 | 23.774 | 43.732 | 80.088 | 28 | 24.14 | 6.17 |
| Li | 1 | 2.453 | 31.581 | 47.309 | 81.980 | 49 | 41.56 | 10.78 |
| Na | 1 | 2.877 | 14.518 | 40.676 | 78.514 | 35 | 3.06 | 0.77 |
| Na | 1 | 2.825 | 13.965 | 40.674 | 78.515 | 35 | 3.06 | 0.77 |
| Na | 1 | 2.933 | 15.228 | 40.871 | 78.613 | 39 | 3.37 | 0.85 |
| Na | 1 | 2.721 | 13.526 | 40.545 | 78.449 | 33 | 2.85 | 0.72 |
| Na | 1 | 2.948 | 14.904 | 40.757 | 78.555 | 37 | 3.19 | 0.81 |
| Na | 1 | 2.888 | 15.411 | 40.917 | 78.637 | 40 | 3.45 | 0.87 |
| Na | 1 | 2.876 | 15.266 | 40.897 | 78.627 | 39 | 3.42 | 0.86 |
| Na | 1 | 2.991 | 12.263 | 40.133 | 78.238 | 25 | 2.18 | 0.55 |
| P | 1 | 2.294 | 23.830 | 43.919 | 80.190 | 130 | 6.22 | 1.59 |
| P | 1 | 2.252 | 24.625 | 44.491 | 80.498 | 146 | 6.91 | 1.78 |
| P | 1 | 2.558 | 21.266 | 43.000 | 79.713 | 107 | 5.11 | 1.30 |
| P | 1 | 2.293 | 22.972 | 43.922 | 80.202 | 131 | 6.22 | 1.60 |
| P | 1 | 2.329 | 22.167 | 43.240 | 79.833 | 113 | 5.40 | 1.38 |
| P | 1 | 2.306 | 26.150 | 44.947 | 80.729 | 157 | 7.46 | 1.92 |
| P | 1 | 2.304 | 24.551 | 44.370 | 80.433 | 143 | 6.76 | 1.74 |
| P | 1 | 2.327 | 25.039 | 44.369 | 80.422 | 142 | 6.76 | 1.73 |
| P | 1 | 2.551 | 21.734 | 43.190 | 79.812 | 112 | 5.34 | 1.36 |
| P | 1 | 2.338 | 23.704 | 43.919 | 80.190 | 130 | 6.22 | 1.59 |
| P | 1 | 2.376 | 23.932 | 43.956 | 80.206 | 131 | 6.26 | 1.60 |
| P | 1 | 2.345 | 23.340 | 43.841 | 80.154 | 129 | 6.13 | 1.57 |
| Cu | 1 | 2.306 | 11.576 | 40.316 | 78.337 | 79 | 0.92 | 0.23 |
| Cu | 1 | 2.374 | 12.099 | 40.282 | 78.316 | 77 | 0.90 | 0.23 |
| Cu | 1 | 2.304 | 13.311 | 40.663 | 78.515 | 97 | 1.13 | 0.29 |
| Cu | 1 | 2.252 | 14.001 | 40.909 | 78.642 | 110 | 1.28 | 0.33 |
| Cu | 1 | 2.293 | 13.303 | 40.664 | 78.515 | 97 | 1.13 | 0.29 |
| Cu | 1 | 2.294 | 12.517 | 40.497 | 78.430 | 89 | 1.03 | 0.26 |
| Cu | 1 | 2.327 | 11.550 | 40.204 | 78.280 | 73 | 0.85 | 0.22 |
| Cu | 1 | 2.336 | 12.281 | 40.392 | 78.376 | 83 | 0.97 | 0.25 |
| Cu | 1 | 2.338 | 12.053 | 40.294 | 78.323 | 78 | 0.91 | 0.23 |
| Cu | 1 | 2.376 | 11.678 | 40.193 | 78.270 | 72 | 0.85 | 0.21 |
| In | 1 | 2.558 | 11.365 | 40.217 | 78.286 | 134 | 0.48 | 0.12 |
| In | 1 | 2.725 | 7.987 | 39.462 | 77.900 | 63 | 0.23 | 0.06 |
| In | 1 | 2.582 | 8.688 | 39.624 | 77.983 | 78 | 0.28 | 0.07 |
| In | 1 | 2.641 | 8.417 | 39.540 | 77.940 | 70 | 0.25 | 0.06 |
| In | 1 | 2.671 | 9.072 | 39.635 | 77.988 | 79 | 0.29 | 0.07 |
| In | 1 | 2.629 | 9.292 | 39.682 | 78.012 | 83 | 0.30 | 0.08 |
| In | 1 | 2.551 | 11.724 | 40.335 | 78.348 | 145 | 0.52 | 0.13 |
| In | 1 | 2.658 | 8.418 | 39.521 | 77.930 | 68 | 0.25 | 0.06 |
| In | 1 | 2.553 | 9.606 | 39.838 | 78.092 | 98 | 0.35 | 0.09 |
| In | 1 | 2.566 | 9.612 | 39.843 | 78.095 | 99 | 0.36 | 0.09 |

### Limits

As a test, six supercells were drawn from the harmonic phonons' own distribution of displacements, with zero-point motion. This is the rms force that the harmonic constants miss in them, as a share of the whole, at the first of 100, 300 and 600 K where it passes 40%. The test's supercell is smaller than the phonons', and has harmonic constants of its own. A large share need not shift an element's mean frequency much.

| T (K) | All atoms of S25 | Li | Na | P | Cu | In |
| --- | --- | --- | --- | --- | --- | --- |
| 600 | 40% | 40% | 38% | 35% | 42% | 46% |

The motion is harmonic, so the peaks are symmetric. These values have no error bar of their own. With the force constants interpolated between the supercell's own wave vectors, S25 has imaginary modes down to 0.21i THz, which are left out of any sum that meets them. At q = (0, −1/2, 1/2) in the conventional cell's reciprocal axes, interpolation gives 0.21i THz, and a supercell that holds that wave vector gives 0.20i THz. So the potential has a weak instability there, and values that hang on the lowest modes are unsure. For In in S25 46% of the rms force isn't harmonic at 600 K, so that element's motion is rough from there. No separate long-range electric term is added to the phonons, so the splitting of longitudinal from transverse optical modes is missing at Γ and rough near it. Neutrons are strongly absorbed by natural In, and that absorption is left out.

## Optical properties of Na4Li4In5Cu5P6 in polymorph S25

It is one ordered structure, in space group Pm.

#### Set-up

The cell has 48 atoms, and these vectors in Å, which fix the axes x, y and z and all fractional coordinates: a₁ = (0.0000, -3.9544, 0.0000); a₂ = (-14.5135, 0.0000, 0.0330); a₃ = (0.5284, 0.0000, -15.6450). The ground state is that of r²SCAN+rVV10 in VASP, at 600 eV on an 8×3×2 mesh, with 380 valence electrons.

```
       N       E                     dE             d eps       ncg     rms          rms(c)
DAV:   1    -0.511513027471E+03   -0.51151E+03   -0.92391E+00 17120   0.324E+01    0.886E+00
DAV:   2    -0.511527729938E+03   -0.14702E-01   -0.57528E+00 16224   0.421E+01    0.780E+00
DAV:   3    -0.511217243248E+03    0.31049E+00   -0.19428E+00 16536   0.205E+01    0.333E+00
DAV:   4    -0.511254944553E+03   -0.37701E-01   -0.70467E-01 17136   0.111E+01    0.306E+00
DAV:   5    -0.511266354110E+03   -0.11410E-01   -0.31984E-01 16432   0.612E+00    0.200E+00
DAV:   6    -0.511277768126E+03   -0.11414E-01   -0.11443E-01 18608   0.322E+00    0.102E+00
DAV:   7    -0.511279986798E+03   -0.22187E-02   -0.84189E-02 15888   0.357E+00    0.770E-01
DAV:   8    -0.511278658634E+03    0.13282E-02   -0.21927E-02 17224   0.170E+00    0.456E-01
DAV:   9    -0.511278598131E+03    0.60502E-04   -0.81635E-03 16376   0.846E-01    0.320E-01
DAV:  10    -0.511278478892E+03    0.11924E-03   -0.24799E-03 16872   0.481E-01    0.150E-01
DAV:  11    -0.511278449416E+03    0.29476E-04   -0.98237E-04 15296   0.311E-01    0.100E-01
DAV:  12    -0.511278435552E+03    0.13864E-04   -0.53366E-04 12440   0.258E-01    0.670E-02
DAV:  13    -0.511278383282E+03    0.52270E-04   -0.14549E-04 12352   0.117E-01    0.404E-02
DAV:  14    -0.511278387297E+03   -0.40150E-05   -0.57665E-05  9272   0.111E-01
   1 F= -.51127839E+03 E0= -.51125834E+03  d E =-.400935E-01
```

Its density was then held while many empty bands were found on other meshes. ε₂ is the sum of the squared dipoles of all the vertical transitions at each energy, broadened by Gaussians of 0.2 eV, and ε₁ follows from it by the Kramers–Kronig relation. This treats electrons and holes as independent, so it has no excitons, no local fields and no transitions that need a phonon. These are the optical run's main settings.

```
ENCUT = 600
NBANDS = 443
ISMEAR = 0
SIGMA = 0.2
METAGGA = R2SCAN
LUSE_VDW = True
BPARAM = 11.95
CPARAM = 0.0093
ICHARG = 11
LOPTICS = True
OMEGAMAX = 120
NEDOS = 12001
CSHIFT = 0.01
```

#### Convergence

Bands cross the Fermi level, so there is no gap, and the free electrons screen light with a plasma energy ωp, which their velocities at the Fermi level set. The run has no spin. Magnetic order or a larger cell, which it doesn't allow, could open a gap. A run is complete up to its top band's lowest level, measured from the Fermi level, and VASP rounds the number of bands up to suit its processors.

On the 7×2×2 mesh VASP gives this tensor of ωp², in eV²:

```
 plasma frequency squared (from intraband transitions)
       0.000       0.000      -0.000
       0.000       1.619       0.000
      -0.000       0.000       0.000
```

On the 8×2×2 mesh VASP gives this tensor of ωp², in eV²:

```
 plasma frequency squared (from intraband transitions)
       0.000       0.000      -0.000
       0.000       9.146       0.000
      -0.000       0.000       0.000
```

On the 8×3×2 mesh VASP gives this tensor of ωp², in eV²:

```
 plasma frequency squared (from intraband transitions)
       0.618       0.000       0.023
       0.000       9.029       0.000
       0.023       0.000       0.057
```

| Mesh | Distinct points | Bands | Complete to (eV) | ωp² along x (eV²) | Along y | Along z |
| --- | --- | --- | --- | --- | --- | --- |
| 7×2×2 | 16 | 448 | 21.34 | 0.00 | 1.62 | 0.00 |
| 8×2×2 | 20 | 448 | 21.35 | 0.00 | 9.15 | 0.00 |
| 8×3×2 | 20 | 448 | 21.43 | 0.62 | 9.03 | 0.06 |

A metal's sums are rough, so the meshes are averaged. The free electrons add −ωp² / (ω (ω + iγ)) to the tensor, with an assumed damping γ of 0.1 eV. VASP's mean ωp² is 2.274 eV², whose root is 1.51 eV. That is rough, and its filling is smeared by 0.2 eV. The calculation of the carriers, which interpolates the bands to a far denser mesh, gave principal plasma energies of 0.353, 1.188 and 2.779 eV. Those are used from here on, along their own axes: 0.353 eV along (0.00, 0.00, 1.00), 1.188 eV along (1.00, 0.00, 0.00) and 2.779 eV along (0.00, 1.00, 0.00).

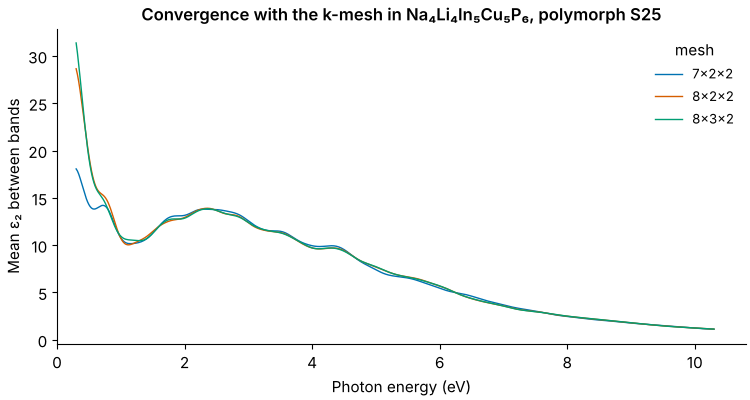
The mean ε₂ of transitions between bands on each k-mesh, as calculated, with no shift and no further smoothing.

#### The spectrum

 These are rows of VASP's imaginary part, every 0.1 eV and then every 0.5, on the 8×3×2 mesh, which has only the transitions between bands.

```
  frequency dependent IMAGINARY DIELECTRIC FUNCTION (independent particle, no local field effects) density-density
     E(ev)      X         Y         Z
    0.100000   17.374398   42.377414    4.351764
    0.200000   28.977204   60.881275    6.679633
    0.300000   32.733920   54.966264    6.443112
    0.400000   29.790945   40.338618    5.171296
    0.500000   23.211683   29.726206    4.655132
    0.600000   17.413992   25.903107    5.244395
    0.700000   14.316363   24.747285    6.200799
    0.800000   12.698000   21.586142    7.043793
    0.900000   11.726072   16.470501    8.021344
    1.000000   11.159451   12.454914    9.225902
    1.100000   10.633883   10.837235   10.282164
    1.200000   10.085443   10.545220   10.925847
    1.300000    9.632827   10.435750   11.355864
    1.400000    9.459546   10.407550   12.118529
    1.500000    9.715977   10.551948   13.477880
    1.600000   10.388894   10.478899   15.076682
    1.700000   11.313801    9.922357   16.359275
    1.800000   12.156823    9.209825   16.910700
    1.900000   12.712313    8.760128   16.790889
    2.000000   13.152260    8.666274   16.714970
    2.100000   13.708431    8.835149   17.031295
    2.200000   14.402948    9.106417   17.235173
    2.300000   15.092301    9.287103   17.043662
    2.400000   15.537033    9.319506   16.643291
    2.500000   15.569547    9.320825   16.119191
    2.600000   15.302274    9.398016   15.560488
    2.700000   14.986370    9.537929   15.180966
    2.800000   14.627207    9.644911   14.995505
    2.900000   14.022297    9.687934   14.734570
    3.000000   13.174451    9.812077   14.202562
    3.100000   12.338869   10.127529   13.521140
    3.200000   11.720837   10.473489   12.962910
    3.300000   11.363553   10.615400   12.660543
    3.400000   11.202578   10.576037   12.522114
    3.500000   11.064280   10.517443   12.334799
    3.600000   10.831140   10.452522   11.930841
    3.700000   10.582248   10.303061   11.338996
    3.800000   10.366031   10.026973   10.720667
    3.900000   10.081639    9.685690   10.218980
    4.000000    9.730762    9.544267    9.851341
    4.100000    9.472131    9.874058    9.488016
    4.200000    9.344359   10.585952    9.053369
    4.300000    9.181175   11.304124    8.615489
    4.400000    8.862856   11.710437    8.250783
    4.500000    8.478365   11.646397    7.959936
    4.600000    8.190007   11.055267    7.707938
    4.700000    8.070406   10.115314    7.495009
    4.800000    8.066365    9.246465    7.333105
    4.900000    8.044811    8.678332    7.182916
    5.000000    7.900853    8.279017    6.995131
    5.100000    7.645845    7.884496    6.782210
    5.200000    7.363665    7.499203    6.593529
    5.300000    7.092244    7.223977    6.450116
    5.400000    6.811664    7.095629    6.348941
    5.500000    6.529041    7.032136    6.287151
    5.600000    6.273871    6.939850    6.231096
    5.700000    6.050964    6.781774    6.116938
    5.800000    5.848592    6.596392    5.918036
    5.900000    5.635292    6.448385    5.665961
    6.000000    5.377215    6.299713    5.407092
    6.100000    5.092391    6.023235    5.167354
    6.200000    4.836003    5.585449    4.944604
    6.300000    4.635621    5.096478    4.741629
    6.400000    4.482303    4.653399    4.576845
    6.500000    4.361784    4.271547    4.449104
    6.600000    4.254574    3.952556    4.331600
    6.700000    4.135153    3.714561    4.196335
    6.800000    3.993660    3.554861    4.045992
    6.900000    3.834503    3.418058    3.904678
    7.000000    3.660564    3.253092    3.766277
    7.100000    3.478673    3.080789    3.613786
    7.200000    3.303343    2.951926    3.463446
    7.300000    3.151844    2.887897    3.332514
    7.400000    3.036369    2.879276    3.211180
    7.500000    2.950343    2.880928    3.087073
    7.600000    2.872779    2.831035    2.964865
    7.700000    2.785979    2.725649    2.852432
    7.800000    2.684458    2.619287    2.745626
    7.900000    2.573432    2.548772    2.632689
    8.000000    2.465154    2.510684    2.509587
    8.100000    2.379324    2.481442    2.389071
    8.200000    2.324567    2.433521    2.286419
    8.300000    2.277973    2.357233    2.202953
    8.400000    2.215958    2.266084    2.130101
    8.500000    2.144054    2.177431    2.063734
    8.600000    2.072040    2.098309    2.006706
    8.700000    1.995928    2.026252    1.958573
    8.800000    1.914701    1.957788    1.906994
    8.900000    1.839490    1.890266    1.838252
    9.000000    1.783015    1.818944    1.758592
    9.100000    1.740539    1.744201    1.685782
    9.200000    1.689001    1.672638    1.622183
    9.300000    1.616780    1.606367    1.560842
    9.400000    1.537685    1.541065    1.504158
    9.500000    1.469293    1.471610    1.456864
    9.600000    1.415568    1.400865    1.417534
    9.700000    1.372355    1.338241    1.381275
    9.800000    1.335014    1.286854    1.345108
    9.900000    1.299321    1.241498    1.307786
   10.000000    1.263777    1.196591    1.264397
   10.100000    1.232882    1.150478    1.215584
   10.200000    1.211544    1.104208    1.172046
   10.300000    1.193865    1.060960    1.135773
   10.500000    1.124818    0.993938    1.056199
   11.000000    0.906577    0.893679    0.903044
   11.500000    0.795617    0.778751    0.812238
   12.000000    0.737939    0.653598    0.703011
   12.500000    0.649694    0.566933    0.650498
   13.000000    0.583001    0.493540    0.589609
   13.500000    0.514257    0.440057    0.519229
   14.000000    0.461790    0.417146    0.459925
   14.500000    0.425996    0.397555    0.416494
   15.000000    0.416892    0.389571    0.414216
   15.500000    0.414555    0.350228    0.390950
   16.000000    0.395248    0.360661    0.369479
   16.500000    0.373956    0.332161    0.370537
   17.000000    0.367082    0.322840    0.356649
   17.500000    0.340820    0.318631    0.326642
   18.000000    0.319807    0.330045    0.317648
   18.500000    0.291898    0.295433    0.305604
   19.000000    0.294699    0.285254    0.305531
   19.500000    0.274136    0.274391    0.290096
   20.000000    0.262348    0.259428    0.275637
   20.500000    0.249738    0.239067    0.256534
   21.000000    0.236091    0.229510    0.239947
```

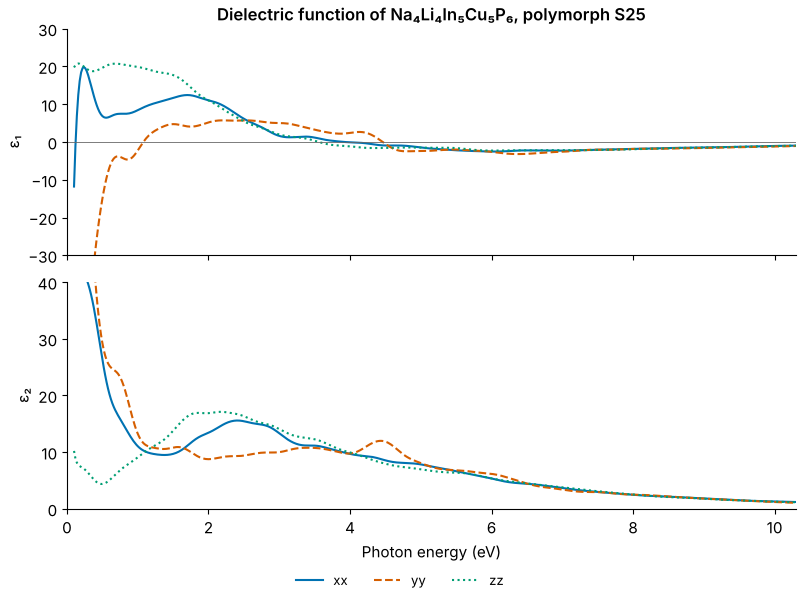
The real (top) and imaginary (bottom) diagonal parts of the dielectric tensor from independent transitions in r²SCAN+rVV10, with the free electrons' term. It is drawn from 0.1 eV, with the scales cut.

The table gives the tensor that results, in the axes above, each value as a mean over 0.02 eV. The complex index is n + ik = √ε, the absorption coefficient is α = 4πk/λ, and the reflectance face on is |(√ε − 1)/(√ε + 1)|². In the table n, k and α are those of the mean of the tensor's diagonal, and R is the mean over its three principal polarisations.

| Energy (eV) | ε₁ xx | ε₁ yy | ε₁ zz | ε₂ xx | ε₂ yy | ε₂ zz | n | k | α (1/µm) | R (%) |
| --- | --- | --- | --- | --- | --- | --- | --- | --- | --- | --- |
| 0.2 | 18.40 | -110.65 | 20.51 | 44.63 | 117.33 | 7.37 | 4.324 | 6.528 | 13.23 | 64.3 |
| 0.3 | 17.65 | -52.03 | 19.12 | 39.68 | 62.92 | 6.33 | 3.973 | 4.569 | 13.89 | 61.3 |
| 0.4 | 10.92 | -28.91 | 18.80 | 34.08 | 40.38 | 4.91 | 3.656 | 3.619 | 14.67 | 58.6 |
| 0.5 | 6.87 | -15.11 | 19.64 | 26.40 | 29.29 | 4.37 | 3.477 | 2.879 | 14.59 | 55.2 |
| 0.6 | 6.64 | -6.78 | 20.51 | 20.25 | 25.25 | 5.03 | 3.532 | 2.384 | 14.50 | 51.4 |
| 0.7 | 7.37 | -3.86 | 20.73 | 16.97 | 24.13 | 6.22 | 3.592 | 2.196 | 15.58 | 49.3 |
| 0.8 | 7.46 | -4.38 | 20.48 | 14.81 | 21.75 | 7.29 | 3.496 | 2.090 | 16.95 | 48.3 |
| 0.9 | 7.65 | -4.41 | 20.17 | 12.69 | 17.28 | 8.16 | 3.370 | 1.886 | 17.20 | 46.6 |
| 1.0 | 8.41 | -2.27 | 19.87 | 11.05 | 13.26 | 9.06 | 3.374 | 1.648 | 16.70 | 43.9 |
| 1.1 | 9.30 | 0.51 | 19.44 | 10.14 | 11.36 | 10.02 | 3.470 | 1.514 | 16.88 | 41.2 |
| 1.2 | 10.02 | 2.41 | 18.90 | 9.73 | 10.84 | 10.84 | 3.552 | 1.474 | 17.92 | 40.0 |
| 1.3 | 10.58 | 3.55 | 18.47 | 9.54 | 10.60 | 11.57 | 3.607 | 1.465 | 19.30 | 39.5 |
| 1.4 | 11.11 | 4.37 | 18.18 | 9.49 | 10.56 | 12.48 | 3.662 | 1.481 | 21.01 | 39.6 |
| 1.5 | 11.66 | 4.72 | 17.72 | 9.68 | 10.79 | 13.75 | 3.706 | 1.539 | 23.40 | 40.1 |
| 1.6 | 12.18 | 4.49 | 16.76 | 10.21 | 10.86 | 15.15 | 3.713 | 1.626 | 26.36 | 40.7 |
| 1.7 | 12.42 | 4.12 | 15.28 | 11.11 | 10.39 | 16.28 | 3.679 | 1.711 | 29.49 | 41.0 |
| 1.8 | 12.17 | 4.12 | 13.57 | 12.11 | 9.60 | 16.85 | 3.620 | 1.775 | 32.39 | 40.8 |
| 1.9 | 11.59 | 4.57 | 12.08 | 12.87 | 8.96 | 16.89 | 3.563 | 1.811 | 34.88 | 40.5 |
| 2.0 | 11.04 | 5.17 | 11.00 | 13.42 | 8.74 | 16.87 | 3.531 | 1.842 | 37.35 | 40.4 |
| 2.1 | 10.50 | 5.60 | 9.96 | 14.06 | 8.89 | 17.04 | 3.507 | 1.901 | 40.46 | 40.7 |
| 2.2 | 9.70 | 5.71 | 8.74 | 14.80 | 9.14 | 17.10 | 3.459 | 1.977 | 44.09 | 41.2 |
| 2.3 | 8.58 | 5.66 | 7.59 | 15.35 | 9.26 | 16.94 | 3.385 | 2.046 | 47.69 | 41.6 |
| 2.4 | 7.32 | 5.65 | 6.51 | 15.57 | 9.28 | 16.71 | 3.301 | 2.098 | 51.04 | 41.7 |
| 2.5 | 6.15 | 5.70 | 5.46 | 15.44 | 9.38 | 16.33 | 3.213 | 2.135 | 54.09 | 41.9 |
| 2.6 | 5.20 | 5.68 | 4.61 | 15.16 | 9.60 | 15.78 | 3.133 | 2.157 | 56.84 | 41.9 |
| 2.7 | 4.37 | 5.50 | 4.01 | 14.94 | 9.82 | 15.32 | 3.063 | 2.181 | 59.68 | 42.1 |
| 2.8 | 3.41 | 5.25 | 3.39 | 14.72 | 9.92 | 15.02 | 2.986 | 2.213 | 62.82 | 42.3 |
| 2.9 | 2.38 | 5.07 | 2.64 | 14.19 | 9.92 | 14.65 | 2.891 | 2.235 | 65.68 | 42.4 |
| 3.0 | 1.60 | 5.01 | 1.97 | 13.32 | 9.99 | 14.06 | 2.796 | 2.227 | 67.71 | 42.2 |
| 3.1 | 1.27 | 4.91 | 1.57 | 12.38 | 10.24 | 13.42 | 2.727 | 2.203 | 69.22 | 42.0 |
| 3.2 | 1.26 | 4.61 | 1.35 | 11.66 | 10.55 | 12.93 | 2.680 | 2.186 | 70.89 | 41.7 |
| 3.3 | 1.38 | 4.15 | 1.14 | 11.26 | 10.72 | 12.64 | 2.644 | 2.183 | 73.01 | 41.5 |
| 3.4 | 1.40 | 3.70 | 0.81 | 11.15 | 10.76 | 12.47 | 2.608 | 2.198 | 75.73 | 41.7 |
| 3.5 | 1.16 | 3.26 | 0.33 | 11.14 | 10.73 | 12.26 | 2.556 | 2.225 | 78.94 | 42.0 |
| 3.6 | 0.76 | 2.83 | -0.22 | 10.96 | 10.61 | 11.87 | 2.483 | 2.245 | 81.92 | 42.3 |
| 3.7 | 0.43 | 2.47 | -0.66 | 10.63 | 10.39 | 11.31 | 2.404 | 2.242 | 84.09 | 42.3 |
| 3.8 | 0.21 | 2.24 | -0.89 | 10.29 | 10.12 | 10.74 | 2.336 | 2.222 | 85.56 | 42.0 |
| 3.9 | 0.03 | 2.21 | -1.00 | 9.98 | 9.84 | 10.28 | 2.286 | 2.194 | 86.73 | 41.7 |
| 4.0 | -0.09 | 2.40 | -1.15 | 9.68 | 9.75 | 9.94 | 2.256 | 2.169 | 87.94 | 41.4 |
| 4.1 | -0.17 | 2.63 | -1.36 | 9.45 | 10.06 | 9.58 | 2.244 | 2.161 | 89.80 | 41.5 |
| 4.2 | -0.30 | 2.54 | -1.54 | 9.32 | 10.75 | 9.13 | 2.233 | 2.180 | 92.79 | 42.0 |
| 4.3 | -0.54 | 1.92 | -1.61 | 9.17 | 11.50 | 8.67 | 2.203 | 2.220 | 96.77 | 42.6 |
| 4.4 | -0.80 | 0.81 | -1.61 | 8.89 | 11.95 | 8.28 | 2.143 | 2.264 | 100.98 | 43.3 |
| 4.5 | -0.94 | -0.51 | -1.58 | 8.54 | 11.84 | 7.94 | 2.060 | 2.292 | 104.54 | 43.7 |
| 4.6 | -0.94 | -1.67 | -1.53 | 8.26 | 11.14 | 7.66 | 1.968 | 2.292 | 106.86 | 43.9 |
| 4.7 | -0.94 | -2.32 | -1.47 | 8.13 | 10.11 | 7.44 | 1.888 | 2.267 | 107.99 | 43.8 |
| 4.8 | -1.03 | -2.47 | -1.45 | 8.07 | 9.18 | 7.29 | 1.830 | 2.235 | 108.76 | 43.6 |
| 4.9 | -1.23 | -2.44 | -1.49 | 7.99 | 8.55 | 7.14 | 1.783 | 2.213 | 109.91 | 43.5 |
| 5.0 | -1.47 | -2.43 | -1.54 | 7.83 | 8.05 | 6.95 | 1.733 | 2.194 | 111.21 | 43.5 |
| 5.1 | -1.67 | -2.38 | -1.55 | 7.59 | 7.59 | 6.75 | 1.685 | 2.169 | 112.12 | 43.4 |
| 5.2 | -1.82 | -2.25 | -1.53 | 7.34 | 7.22 | 6.60 | 1.647 | 2.140 | 112.80 | 43.1 |
| 5.3 | -1.95 | -2.09 | -1.53 | 7.11 | 6.98 | 6.48 | 1.620 | 2.117 | 113.72 | 42.9 |
| 5.4 | -2.09 | -2.00 | -1.55 | 6.87 | 6.87 | 6.41 | 1.596 | 2.104 | 115.13 | 42.8 |
| 5.5 | -2.20 | -2.01 | -1.62 | 6.62 | 6.81 | 6.37 | 1.570 | 2.100 | 117.09 | 43.0 |
| 5.6 | -2.29 | -2.11 | -1.79 | 6.37 | 6.72 | 6.30 | 1.536 | 2.103 | 119.36 | 43.4 |
| 5.7 | -2.37 | -2.23 | -1.99 | 6.12 | 6.57 | 6.14 | 1.492 | 2.103 | 121.51 | 43.9 |
| 5.8 | -2.44 | -2.34 | -2.15 | 5.87 | 6.41 | 5.91 | 1.445 | 2.097 | 123.27 | 44.3 |
| 5.9 | -2.50 | -2.44 | -2.26 | 5.61 | 6.28 | 5.63 | 1.399 | 2.087 | 124.81 | 44.7 |
| 6.0 | -2.54 | -2.62 | -2.29 | 5.34 | 6.15 | 5.35 | 1.352 | 2.076 | 126.25 | 45.1 |
| 6.1 | -2.53 | -2.86 | -2.27 | 5.04 | 5.93 | 5.11 | 1.301 | 2.060 | 127.38 | 45.4 |
| 6.2 | -2.45 | -3.07 | -2.23 | 4.78 | 5.60 | 4.92 | 1.252 | 2.037 | 128.01 | 45.6 |
| 6.3 | -2.34 | -3.18 | -2.21 | 4.60 | 5.21 | 4.77 | 1.209 | 2.009 | 128.31 | 45.7 |
| 6.4 | -2.26 | -3.20 | -2.21 | 4.49 | 4.81 | 4.62 | 1.171 | 1.982 | 128.56 | 45.7 |
| 6.5 | -2.24 | -3.14 | -2.22 | 4.40 | 4.44 | 4.47 | 1.136 | 1.955 | 128.79 | 45.8 |
| 6.6 | -2.26 | -3.02 | -2.22 | 4.30 | 4.12 | 4.32 | 1.102 | 1.927 | 128.91 | 45.8 |
| 6.7 | -2.29 | -2.87 | -2.21 | 4.16 | 3.88 | 4.16 | 1.071 | 1.898 | 128.92 | 45.8 |
| 6.8 | -2.31 | -2.74 | -2.19 | 4.00 | 3.71 | 4.03 | 1.045 | 1.872 | 129.02 | 45.7 |
| 6.9 | -2.32 | -2.66 | -2.18 | 3.84 | 3.56 | 3.91 | 1.018 | 1.850 | 129.38 | 45.7 |
| 7.0 | -2.31 | -2.59 | -2.19 | 3.66 | 3.38 | 3.78 | 0.987 | 1.827 | 129.63 | 45.9 |
| 7.1 | -2.28 | -2.48 | -2.20 | 3.48 | 3.20 | 3.64 | 0.956 | 1.798 | 129.38 | 45.9 |
| 7.2 | -2.22 | -2.33 | -2.19 | 3.32 | 3.05 | 3.49 | 0.932 | 1.765 | 128.80 | 45.6 |
| 7.3 | -2.16 | -2.18 | -2.17 | 3.20 | 2.97 | 3.35 | 0.915 | 1.734 | 128.30 | 45.2 |
| 7.4 | -2.11 | -2.07 | -2.14 | 3.08 | 2.95 | 3.22 | 0.901 | 1.709 | 128.20 | 44.9 |
| 7.5 | -2.06 | -2.04 | -2.12 | 2.97 | 2.93 | 3.09 | 0.886 | 1.691 | 128.55 | 44.8 |
| 7.6 | -2.02 | -2.06 | -2.09 | 2.86 | 2.87 | 2.97 | 0.865 | 1.675 | 128.99 | 44.9 |
| 7.7 | -1.97 | -2.05 | -2.06 | 2.76 | 2.74 | 2.84 | 0.841 | 1.654 | 129.05 | 45.1 |
| 7.8 | -1.93 | -1.99 | -2.02 | 2.66 | 2.62 | 2.72 | 0.819 | 1.628 | 128.69 | 45.0 |
| 7.9 | -1.89 | -1.90 | -1.98 | 2.56 | 2.53 | 2.61 | 0.801 | 1.601 | 128.23 | 44.8 |
| 8.0 | -1.84 | -1.83 | -1.93 | 2.47 | 2.48 | 2.50 | 0.787 | 1.578 | 127.91 | 44.6 |
| 8.1 | -1.78 | -1.80 | -1.89 | 2.37 | 2.45 | 2.40 | 0.773 | 1.556 | 127.76 | 44.4 |
| 8.2 | -1.72 | -1.79 | -1.84 | 2.29 | 2.41 | 2.29 | 0.759 | 1.536 | 127.65 | 44.3 |
| 8.3 | -1.66 | -1.79 | -1.77 | 2.24 | 2.33 | 2.20 | 0.745 | 1.516 | 127.53 | 44.2 |
| 8.4 | -1.63 | -1.78 | -1.71 | 2.19 | 2.25 | 2.12 | 0.730 | 1.496 | 127.39 | 44.2 |
| 8.5 | -1.60 | -1.75 | -1.65 | 2.13 | 2.16 | 2.06 | 0.716 | 1.477 | 127.24 | 44.1 |
| 8.6 | -1.57 | -1.72 | -1.60 | 2.07 | 2.08 | 2.00 | 0.703 | 1.458 | 127.10 | 44.1 |
| 8.7 | -1.55 | -1.69 | -1.56 | 2.00 | 2.00 | 1.95 | 0.689 | 1.441 | 127.03 | 44.1 |
| 8.8 | -1.53 | -1.66 | -1.53 | 1.93 | 1.93 | 1.90 | 0.674 | 1.424 | 126.98 | 44.1 |
| 8.9 | -1.49 | -1.62 | -1.51 | 1.86 | 1.86 | 1.84 | 0.658 | 1.405 | 126.76 | 44.3 |
| 9.0 | -1.45 | -1.59 | -1.49 | 1.80 | 1.79 | 1.76 | 0.643 | 1.385 | 126.38 | 44.3 |
| 9.1 | -1.42 | -1.55 | -1.44 | 1.75 | 1.72 | 1.69 | 0.629 | 1.366 | 125.97 | 44.3 |
| 9.2 | -1.40 | -1.51 | -1.40 | 1.68 | 1.66 | 1.62 | 0.615 | 1.346 | 125.54 | 44.4 |
| 9.3 | -1.37 | -1.47 | -1.35 | 1.61 | 1.61 | 1.57 | 0.601 | 1.326 | 125.00 | 44.4 |
| 9.4 | -1.32 | -1.45 | -1.30 | 1.54 | 1.55 | 1.52 | 0.588 | 1.305 | 124.36 | 44.3 |
| 9.5 | -1.27 | -1.42 | -1.26 | 1.48 | 1.49 | 1.47 | 0.576 | 1.284 | 123.67 | 44.3 |
| 9.6 | -1.22 | -1.39 | -1.22 | 1.43 | 1.42 | 1.43 | 0.564 | 1.263 | 122.93 | 44.2 |
| 9.7 | -1.18 | -1.34 | -1.19 | 1.38 | 1.35 | 1.39 | 0.553 | 1.243 | 122.16 | 44.1 |
| 9.8 | -1.13 | -1.30 | -1.16 | 1.34 | 1.29 | 1.34 | 0.543 | 1.222 | 121.35 | 43.9 |
| 9.9 | -1.09 | -1.26 | -1.13 | 1.31 | 1.24 | 1.30 | 0.534 | 1.201 | 120.55 | 43.8 |
| 10.0 | -1.06 | -1.21 | -1.09 | 1.28 | 1.19 | 1.25 | 0.524 | 1.181 | 119.72 | 43.6 |
| 10.1 | -1.02 | -1.17 | -1.05 | 1.25 | 1.13 | 1.21 | 0.515 | 1.161 | 118.82 | 43.5 |
| 10.2 | -0.99 | -1.12 | -1.01 | 1.22 | 1.08 | 1.17 | 0.507 | 1.140 | 117.87 | 43.2 |
| 10.5 | -0.93 | -0.96 | -0.92 | 1.12 | 0.97 | 1.06 | 0.485 | 1.082 | 115.19 | 42.6 |
| 11.0 | -0.78 | -0.76 | -0.73 | 0.91 | 0.88 | 0.90 | 0.457 | 0.983 | 109.62 | 40.8 |
| 11.5 | -0.58 | -0.64 | -0.60 | 0.79 | 0.79 | 0.81 | 0.444 | 0.897 | 104.58 | 38.5 |
| 12.0 | -0.46 | -0.52 | -0.45 | 0.73 | 0.67 | 0.70 | 0.430 | 0.813 | 98.88 | 36.5 |
| 12.5 | -0.34 | -0.39 | -0.32 | 0.64 | 0.59 | 0.65 | 0.429 | 0.732 | 92.68 | 33.5 |
| 13.0 | -0.25 | -0.29 | -0.24 | 0.59 | 0.51 | 0.59 | 0.424 | 0.662 | 87.28 | 31.4 |
| 13.5 | -0.17 | -0.17 | -0.17 | 0.52 | 0.44 | 0.52 | 0.421 | 0.587 | 80.27 | 28.8 |
| 14.0 | -0.07 | -0.06 | -0.07 | 0.46 | 0.41 | 0.46 | 0.440 | 0.507 | 71.89 | 24.5 |
| 14.5 | 0.03 | 0.03 | 0.02 | 0.42 | 0.39 | 0.42 | 0.467 | 0.438 | 64.44 | 20.3 |
| 15.0 | 0.12 | 0.11 | 0.10 | 0.41 | 0.38 | 0.41 | 0.510 | 0.391 | 59.43 | 16.1 |
| 15.5 | 0.15 | 0.17 | 0.16 | 0.41 | 0.35 | 0.39 | 0.538 | 0.358 | 56.17 | 13.7 |
| 16.0 | 0.21 | 0.22 | 0.22 | 0.40 | 0.37 | 0.37 | 0.571 | 0.330 | 53.56 | 11.4 |
| 16.5 | 0.25 | 0.25 | 0.26 | 0.38 | 0.34 | 0.37 | 0.590 | 0.307 | 51.39 | 10.0 |
| 17.0 | 0.26 | 0.29 | 0.27 | 0.37 | 0.33 | 0.36 | 0.600 | 0.292 | 50.31 | 9.3 |
| 17.5 | 0.31 | 0.34 | 0.32 | 0.35 | 0.32 | 0.33 | 0.628 | 0.264 | 46.79 | 7.6 |
| 18.0 | 0.33 | 0.35 | 0.35 | 0.32 | 0.32 | 0.32 | 0.636 | 0.250 | 45.62 | 7.1 |
| 18.5 | 0.37 | 0.38 | 0.38 | 0.29 | 0.29 | 0.30 | 0.653 | 0.227 | 42.58 | 6.2 |
| 19.0 | 0.40 | 0.41 | 0.41 | 0.29 | 0.29 | 0.30 | 0.672 | 0.219 | 42.13 | 5.5 |
| 19.5 | 0.42 | 0.42 | 0.42 | 0.28 | 0.28 | 0.29 | 0.681 | 0.206 | 40.71 | 5.0 |
| 20.0 | 0.44 | 0.44 | 0.43 | 0.26 | 0.26 | 0.28 | 0.687 | 0.193 | 39.10 | 4.7 |
| 20.5 | 0.46 | 0.46 | 0.45 | 0.25 | 0.24 | 0.26 | 0.698 | 0.179 | 37.17 | 4.2 |
| 21.0 | 0.48 | 0.48 | 0.47 | 0.24 | 0.23 | 0.24 | 0.710 | 0.165 | 35.09 | 3.8 |

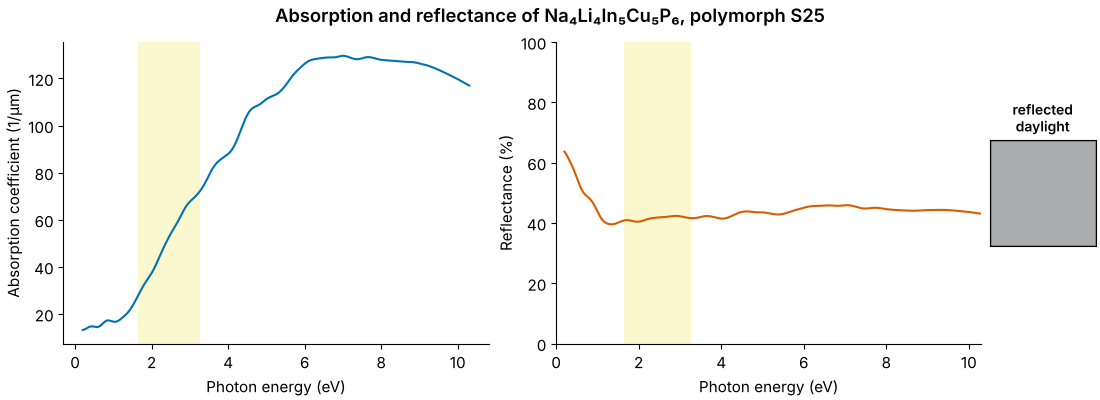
The absorption coefficient of the mean permittivity (left), and the reflectance face on as a mean over polarisations, smoothed by 0.05 eV (middle). Yellow marks the visible range. The square is the colour of reflected daylight.

Reflected daylight has the CIELAB coordinates L* 70, a* -1, b* -1, which is light grey.

These are the most prominent peaks of the mean ε₂ between bands below 10 eV, after smoothing by 0.1 eV.

| Energy (eV) | ε₂ |
| --- | --- |
| 2.36 | 13.77 |

#### Energy loss and films

A fast electron loses energy in proportion to −Im(1/ε), which peaks at a plasmon, where ε₁ passes through zero. A peak at which ε₁ stays far from zero comes from transitions between bands, and the main plasmon can lie above the range shown. Local fields, which are left out, move such peaks.

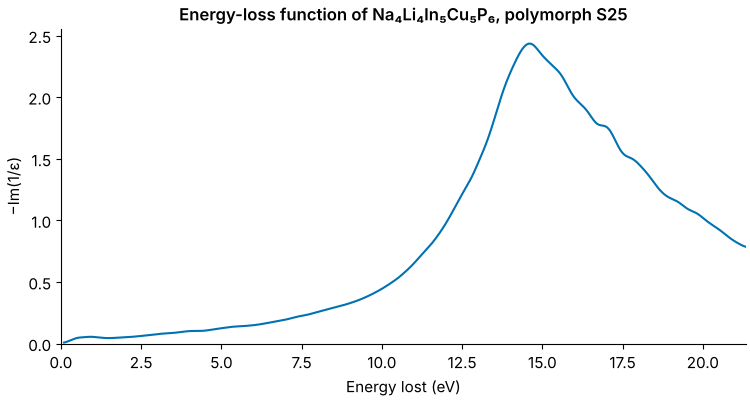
The loss function of the mean permittivity, as fast electrons would see it at small angles, smoothed by 0.1 eV.

| Peak (eV) | −Im(1/ε) | ε₁ there | ε₂ there |
| --- | --- | --- | --- |
| 14.60 | 2.43 | 0.04 | 0.40 |

A free-standing film of thickness d passes the share |(1 − r²) e^(iδ) / (1 − r² e^(2iδ))|² of the light, with r = (√ε − 1)/(√ε + 1) and δ = 2π √ε d/λ. The table gives it in %, for the mean permittivity.

| Wavelength (nm) | 5 nm | 20 nm | 50 nm |
| --- | --- | --- | --- |
| 193 | 49.9 | 8.1 | 0.2 |
| 248 | 44.5 | 8.2 | 0.3 |
| 355 | 44.2 | 10.6 | 1.2 |
| 405 | 46.1 | 12.0 | 1.8 |
| 486 | 47.9 | 13.4 | 3.0 |
| 589 | 53.4 | 16.7 | 5.5 |
| 656 | 57.2 | 19.1 | 7.0 |
| 1064 | 74.1 | 35.3 | 14.8 |
| 1550 | 75.6 | 38.6 | 16.1 |
| 2500 | 78.7 | 43.9 | 19.4 |

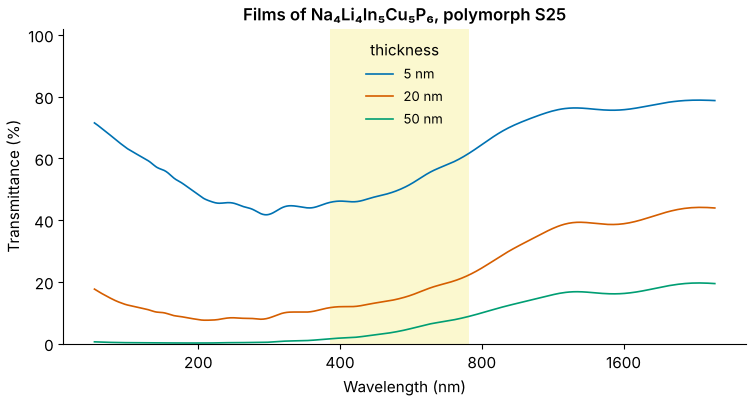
The transmittance of free-standing films of fine grains. Yellow marks the visible range.

#### Error bars

Each value was found again on each mesh alone. Its error bar is their standard deviation. The meshes are close to each other, and all have the same count along a₃, so that covers only part of the sampling's error, and not the smearing, the functional or the assumed damping. Every mesh has the carriers' plasma energies, whose own error is left out.

|  | Value | 7×2×2 | 8×2×2 | 8×3×2 | ± |
| --- | --- | --- | --- | --- | --- |
| Plasma edge along x, where ε₁ first rises through zero (eV) | 0.12 | 0.12 | 0.12 | 0.13 | 0.01 |
| Plasma edge along y, where ε₁ first rises through zero (eV) | 1.08 | 0.65 | 1.13 | 1.14 | 0.28 |
| Reflectance at 193 nm (%) | 45.7 | 44.4 | 46.5 | 46.3 | 1.1 |
| Reflectance at 450 nm (%) | 42.2 | 42.5 | 42.0 | 42.0 | 0.3 |
| Reflectance at 589 nm (%) | 40.8 | 40.9 | 40.7 | 40.7 | 0.1 |
| Reflectance at 1550 nm (%) | 48.3 | 47.0 | 48.6 | 48.9 | 1.0 |

#### Limits

n, k, α, the loss function and the films use the plain mean of ε, which is rough wherever ε₁ has unlike signs along the axes.



Further known sources of error: the limited number of empty bands.

## Fermi surface and conduction of Na4Li4In5Cu5P6 (S25)

The bands are VASP's, in r²SCAN, with a Hubbard U where the polymorph has one.

The values are those of state S25, which stands for the polymorph.

The cell, in Å, is the one relaxed in r²SCAN+rVV10, with 48 atoms. Tensors are in its Cartesian frame.

```
    0.0000    -3.9544     0.0000
  -14.5135     0.0000     0.0330
    0.5284     0.0000   -15.6450
```

The density was found in r²SCAN without spin polarisation or U, in VASP, with plane waves to 500 eV on an 8×3×2 mesh. The levels were then calculated on an 18×6×6 mesh, at 200 distinct points, and BoltzTraP2's Fourier series carried them to a 125×33×33 one. All that took 5826 s on 60 CPUs (AMD EPYC). These are the levels of the 8 bands that come nearest to the Fermi level, in eV from VASP's value of it, at the 120 points where one is nearest.

| k | Band 185 | Band 186 | Band 187 | Band 188 | Band 189 | Band 190 | Band 191 | Band 192 |
| --- | --- | --- | --- | --- | --- | --- | --- | --- |
| (0.167, 0.5, 0) | −0.669 | −0.573 | −0.463 | −0.404 | −0.002 | 0.331 | 0.797 | 0.877 |
| (0.333, 0.167, 0.167) | −1.127 | −1.073 | −0.992 | −0.903 | −0.814 | −0.625 | −0.243 | 0.003 |
| (0.111, −0.167, 0.167) | −0.560 | −0.366 | −0.222 | −0.101 | −0.004 | 0.883 | 1.029 | 1.233 |
| (0.056, 0.333, 0.5) | −0.280 | −0.224 | −0.004 | 0.095 | 0.355 | 0.764 | 1.083 | 1.294 |
| (0.5, 0.167, 0.333) | −1.172 | −1.124 | −1.099 | −0.997 | −0.935 | −0.835 | −0.719 | 0.005 |
| (0.111, 0.333, 0.333) | −0.468 | −0.297 | −0.239 | −0.075 | −0.005 | 0.814 | 0.954 | 1.265 |
| (0.222, −0.333, 0.333) | −0.896 | −0.807 | −0.663 | −0.456 | −0.370 | −0.005 | 0.178 | 0.332 |
| (0.222, 0.333, 0.5) | −0.870 | −0.789 | −0.691 | −0.450 | −0.374 | 0.005 | 0.171 | 0.301 |
| (0.5, 0.167, 0.5) | −1.186 | −1.134 | −1.084 | −1.027 | −0.942 | −0.833 | −0.729 | 0.006 |
| (0, 0.333, 0.167) | −0.157 | −0.093 | 0.008 | 0.239 | 0.548 | 0.955 | 1.103 | 1.415 |
| (0.111, −0.333, 0.333) | −0.551 | −0.289 | −0.244 | −0.075 | 0.008 | 0.777 | 0.956 | 1.228 |
| (0.056, 0.333, 0) | −0.285 | −0.267 | 0.009 | 0.122 | 0.357 | 0.998 | 1.191 | 1.470 |
| (0.333, −0.167, 0.333) | −1.141 | −1.067 | −0.970 | −0.889 | −0.802 | −0.658 | −0.282 | −0.009 |
| (0.333, 0, 0.5) | −1.141 | −1.073 | −0.953 | −0.914 | −0.787 | −0.668 | −0.227 | 0.009 |
| (0.111, 0, 0.167) | −0.516 | −0.379 | −0.220 | −0.109 | −0.011 | 0.903 | 1.027 | 1.235 |
| (0.5, 0.167, 0.167) | −1.203 | −1.118 | −1.103 | −0.943 | −0.918 | −0.846 | −0.710 | 0.011 |
| (0, 0.333, 0.5) | −0.160 | −0.093 | 0.011 | 0.238 | 0.547 | 0.732 | 1.049 | 1.258 |
| (0.222, −0.333, 0.167) | −0.905 | −0.803 | −0.652 | −0.467 | −0.350 | 0.012 | 0.184 | 0.355 |
| (0.333, −0.167, 0.167) | −1.159 | −1.046 | −1.010 | −0.878 | −0.796 | −0.639 | −0.265 | 0.012 |
| (0.111, 0, 0) | −0.538 | −0.355 | −0.232 | −0.112 | 0.013 | 0.915 | 1.099 | 1.219 |
| (0.5, −0.167, 0.333) | −1.219 | −1.124 | −1.091 | −0.991 | −0.933 | −0.842 | −0.726 | 0.013 |
| (0.167, 0.5, 0.167) | −0.662 | −0.558 | −0.485 | −0.369 | −0.014 | 0.319 | 0.789 | 0.853 |
| (0.111, 0.167, 0.167) | −0.491 | −0.368 | −0.261 | −0.097 | 0.015 | 0.900 | 1.038 | 1.239 |
| (0.056, −0.333, 0.333) | −0.281 | −0.251 | 0.015 | 0.097 | 0.355 | 0.786 | 1.113 | 1.321 |
| (0.111, 0.333, 0.5) | −0.492 | −0.284 | −0.209 | −0.075 | −0.016 | 0.759 | 0.921 | 1.229 |
| (0.333, 0.167, 0) | −1.163 | −1.049 | −1.015 | −0.877 | −0.805 | −0.625 | −0.247 | 0.018 |
| (0.056, 0.333, 0.167) | −0.290 | −0.265 | −0.018 | 0.119 | 0.355 | 0.967 | 1.152 | 1.452 |
| (0.056, −0.333, 0.167) | −0.284 | −0.267 | 0.018 | 0.107 | 0.357 | 0.911 | 1.172 | 1.396 |
| (0.5, 0.167, 0) | −1.245 | −1.116 | −1.102 | −0.907 | −0.907 | −0.865 | −0.713 | 0.019 |
| (0.444, −0.167, 0.167) | −1.234 | −1.130 | −1.093 | −0.953 | −0.871 | −0.798 | −0.678 | −0.019 |
| (0.5, −0.167, 0.167) | −1.255 | −1.117 | −1.100 | −0.932 | −0.916 | −0.859 | −0.718 | 0.020 |
| (0.444, 0.167, 0) | −1.229 | −1.139 | −1.085 | −0.950 | −0.866 | −0.788 | −0.673 | −0.021 |
| (0.333, 0.167, 0.333) | −1.109 | −1.065 | −0.959 | −0.939 | −0.803 | −0.650 | −0.257 | −0.021 |
| (0.389, 0, 0.5) | −1.226 | −1.127 | −1.065 | −0.908 | −0.835 | −0.758 | −0.476 | 0.021 |
| (0.167, 0.333, 0) | −0.691 | −0.567 | −0.479 | −0.401 | −0.024 | 0.320 | 0.795 | 0.915 |
| (0.333, 0, 0.333) | −1.134 | −1.073 | −0.967 | −0.915 | −0.792 | −0.648 | −0.224 | 0.024 |
| (0.444, −0.167, 0.333) | −1.223 | −1.136 | −1.101 | −0.928 | −0.898 | −0.814 | −0.685 | −0.025 |
| (0, −0.333, 0.333) | −0.158 | −0.093 | 0.026 | 0.238 | 0.547 | 0.752 | 1.092 | 1.276 |
| (0.333, 0.167, 0.5) | −1.123 | −1.067 | −0.954 | −0.908 | −0.799 | −0.672 | −0.278 | −0.026 |
| (0.389, 0, 0.333) | −1.237 | −1.121 | −1.060 | −0.922 | −0.846 | −0.732 | −0.477 | 0.027 |
| (0.111, 0.167, 0) | −0.531 | −0.365 | −0.247 | −0.101 | 0.029 | 0.905 | 1.097 | 1.235 |
| (0.444, 0.167, 0.167) | −1.202 | −1.159 | −1.087 | −0.933 | −0.864 | −0.806 | −0.673 | −0.029 |
| (0.056, 0.5, 0.333) | −0.283 | −0.214 | 0.030 | 0.086 | 0.355 | 0.783 | 1.133 | 1.379 |
| (0.444, 0.167, 0.5) | −1.225 | −1.143 | −1.096 | −0.935 | −0.885 | −0.825 | −0.689 | −0.031 |
| (0, −0.333, 0.167) | −0.156 | −0.093 | 0.032 | 0.239 | 0.548 | 0.888 | 1.153 | 1.330 |
| (0.222, 0.333, 0.333) | −0.877 | −0.787 | −0.663 | −0.471 | −0.354 | 0.033 | 0.173 | 0.292 |
| (0.111, 0.5, 0.5) | −0.514 | −0.298 | −0.173 | −0.061 | 0.033 | 0.707 | 0.916 | 1.219 |
| (0.167, 0.333, 0.167) | −0.630 | −0.561 | −0.482 | −0.388 | −0.034 | 0.311 | 0.790 | 0.875 |
| (0.444, 0.167, 0.333) | −1.200 | −1.162 | −1.093 | −0.934 | −0.855 | −0.837 | −0.680 | −0.034 |
| (0.056, 0.5, 0.167) | −0.287 | −0.265 | 0.035 | 0.101 | 0.355 | 0.913 | 1.202 | 1.409 |
| (0, 0.333, 0.333) | −0.159 | −0.092 | −0.035 | 0.238 | 0.547 | 0.840 | 1.071 | 1.310 |
| (0.222, 0.333, 0) | −0.865 | −0.813 | −0.626 | −0.489 | −0.331 | 0.036 | 0.185 | 0.345 |
| (0, 0.5, 0.333) | −0.153 | −0.097 | 0.036 | 0.222 | 0.546 | 0.760 | 1.111 | 1.327 |
| (0.333, 0.333, 0) | −1.135 | −1.041 | −0.989 | −0.899 | −0.856 | −0.627 | −0.300 | −0.037 |
| (0.111, 0.167, 0.333) | −0.461 | −0.385 | −0.233 | −0.098 | −0.037 | 0.872 | 0.971 | 1.197 |
| (0, 0.333, 0) | −0.155 | −0.093 | 0.039 | 0.239 | 0.549 | 0.983 | 1.155 | 1.399 |
| (0, −0.167, 0.333) | −0.167 | −0.084 | −0.039 | 0.267 | 0.550 | 0.776 | 1.118 | 1.181 |
| (0.389, 0, 0.167) | −1.221 | −1.131 | −1.054 | −0.946 | −0.843 | −0.697 | −0.479 | 0.041 |
| (0.333, −0.333, 0.167) | −1.161 | −1.019 | −0.990 | −0.899 | −0.838 | −0.642 | −0.326 | −0.041 |
| (0.056, 0.5, 0.5) | −0.281 | −0.172 | 0.041 | 0.083 | 0.354 | 0.718 | 1.074 | 1.380 |
| (0.056, 0.5, 0) | −0.285 | −0.267 | 0.042 | 0.114 | 0.355 | 0.982 | 1.209 | 1.438 |
| (0.111, −0.333, 0.167) | −0.576 | −0.362 | −0.245 | −0.078 | 0.042 | 0.843 | 1.044 | 1.250 |
| (0.056, 0.333, 0.333) | −0.279 | −0.240 | −0.042 | 0.102 | 0.355 | 0.856 | 1.118 | 1.346 |
| (0.111, 0.5, 0.333) | −0.519 | −0.297 | −0.219 | −0.062 | 0.042 | 0.753 | 0.957 | 1.248 |
| (0.111, 0.333, 0.167) | −0.488 | −0.368 | −0.262 | −0.076 | 0.043 | 0.870 | 1.044 | 1.256 |
| (0.222, 0.333, 0.167) | −0.844 | −0.816 | −0.618 | −0.498 | −0.332 | 0.047 | 0.180 | 0.314 |
| (0.056, −0.167, 0.167) | −0.282 | −0.272 | −0.047 | 0.134 | 0.357 | 0.949 | 1.121 | 1.400 |
| (0.278, 0.5, 0.5) | −1.032 | −0.918 | −0.818 | −0.746 | −0.611 | −0.428 | −0.181 | 0.047 |
| (0, −0.167, 0.167) | −0.165 | −0.084 | −0.048 | 0.267 | 0.550 | 0.918 | 1.103 | 1.346 |
| (0.167, 0.5, 0.333) | −0.654 | −0.566 | −0.516 | −0.281 | −0.048 | 0.293 | 0.750 | 0.822 |
| (0.056, −0.167, 0.333) | −0.284 | −0.275 | −0.048 | 0.126 | 0.355 | 0.824 | 1.137 | 1.225 |
| (0.111, −0.167, 0.333) | −0.527 | −0.360 | −0.210 | −0.096 | −0.048 | 0.834 | 0.958 | 1.241 |
| (0.389, 0, 0) | −1.197 | −1.154 | −1.051 | −0.954 | −0.837 | −0.684 | −0.480 | 0.049 |
| (0.389, 0.167, 0) | −1.202 | −1.150 | −1.058 | −0.965 | −0.847 | −0.685 | −0.483 | −0.049 |
| (0.333, 0.333, 0.167) | −1.100 | −1.063 | −0.973 | −0.924 | −0.850 | −0.636 | −0.301 | −0.049 |
| (0, 0.167, 0.5) | −0.169 | −0.084 | −0.051 | 0.266 | 0.550 | 0.786 | 1.025 | 1.187 |
| (0, 0.167, 0) | −0.165 | −0.084 | −0.053 | 0.268 | 0.551 | 1.018 | 1.121 | 1.477 |
| (0.056, 0.167, 0) | −0.285 | −0.270 | −0.053 | 0.142 | 0.358 | 1.036 | 1.151 | 1.536 |
| (0.333, 0, 0.167) | −1.134 | −1.065 | −1.023 | −0.877 | −0.792 | −0.631 | −0.218 | 0.053 |
| (0.389, −0.167, 0.167) | −1.226 | −1.129 | −1.067 | −0.945 | −0.851 | −0.697 | −0.490 | −0.054 |
| (0, 0.5, 0.5) | −0.154 | −0.097 | 0.054 | 0.222 | 0.545 | 0.691 | 1.050 | 1.327 |
| (0.167, −0.333, 0.167) | −0.716 | −0.558 | −0.498 | −0.368 | −0.055 | 0.313 | 0.794 | 0.902 |
| (0.333, 0.5, 0) | −1.093 | −1.049 | −0.976 | −0.920 | −0.883 | −0.636 | −0.319 | −0.056 |
| (0.389, 0.167, 0.167) | −1.222 | −1.127 | −1.055 | −0.965 | −0.850 | −0.702 | −0.480 | −0.057 |
| (0.333, −0.333, 0.333) | −1.145 | −1.024 | −0.978 | −0.891 | −0.828 | −0.670 | −0.353 | −0.058 |
| (0, 0.5, 0.167) | −0.151 | −0.097 | 0.059 | 0.223 | 0.547 | 0.897 | 1.170 | 1.353 |
| (0.111, 0, 0.333) | −0.481 | −0.428 | −0.197 | −0.108 | −0.059 | 0.868 | 0.973 | 1.197 |
| (0.222, 0.167, 0) | −0.917 | −0.859 | −0.685 | −0.467 | −0.306 | −0.060 | 0.201 | 0.408 |
| (0.222, 0.167, 0.167) | −0.897 | −0.854 | −0.656 | −0.474 | −0.318 | −0.060 | 0.196 | 0.393 |
| (0, 0.167, 0.167) | −0.166 | −0.084 | −0.061 | 0.267 | 0.551 | 0.942 | 1.112 | 1.459 |
| (0.111, 0.333, 0) | −0.531 | −0.405 | −0.249 | −0.078 | 0.062 | 0.879 | 1.102 | 1.256 |
| (0.278, 0.5, 0.333) | −1.013 | −0.939 | −0.794 | −0.741 | −0.619 | −0.418 | −0.174 | 0.062 |
| (0.111, 0.167, 0.5) | −0.467 | −0.372 | −0.211 | −0.100 | −0.062 | 0.831 | 0.942 | 1.197 |
| (0.333, 0.5, 0.167) | −1.127 | −1.016 | −0.975 | −0.926 | −0.869 | −0.648 | −0.334 | −0.063 |
| (0.111, 0.5, 0.167) | −0.528 | −0.373 | −0.246 | −0.065 | 0.067 | 0.831 | 1.048 | 1.268 |
| (0.278, 0.333, 0.333) | −1.015 | −0.953 | −0.784 | −0.745 | −0.634 | −0.403 | −0.151 | 0.065 |
| (0.389, −0.167, 0.333) | −1.233 | −1.120 | −1.065 | −0.910 | −0.871 | −0.726 | −0.495 | −0.065 |
| (0.056, 0.167, 0.5) | −0.297 | −0.274 | −0.065 | 0.124 | 0.355 | 0.832 | 1.076 | 1.208 |
| (0.111, 0.5, 0) | −0.535 | −0.434 | −0.238 | −0.066 | 0.081 | 0.863 | 1.106 | 1.261 |
| (0.333, 0, 0) | −1.154 | −1.059 | −1.033 | −0.865 | −0.784 | −0.631 | −0.214 | 0.067 |
| (0.278, 0.333, 0.5) | −1.004 | −0.931 | −0.807 | −0.748 | −0.619 | −0.427 | −0.174 | 0.067 |
| (0.333, 0.333, 0.333) | −1.120 | −1.042 | −0.958 | −0.932 | −0.830 | −0.664 | −0.326 | −0.069 |
| (0.056, 0.167, 0.167) | −0.297 | −0.271 | −0.070 | 0.142 | 0.357 | 0.974 | 1.147 | 1.483 |
| (0.389, 0.167, 0.333) | −1.233 | −1.113 | −1.066 | −0.941 | −0.839 | −0.740 | −0.484 | −0.070 |
| (0.167, 0.167, 0) | −0.712 | −0.595 | −0.519 | −0.361 | −0.073 | 0.301 | 0.795 | 0.993 |
| (0.389, 0.167, 0.5) | −1.221 | −1.120 | −1.065 | −0.916 | −0.846 | −0.754 | −0.492 | −0.073 |
| (0.333, 0.333, 0.5) | −1.134 | −1.033 | −0.965 | −0.899 | −0.825 | −0.683 | −0.352 | −0.074 |
| (0.167, 0.5, 0.5) | −0.642 | −0.589 | −0.527 | −0.224 | −0.074 | 0.278 | 0.720 | 0.815 |
| (0.111, 0, 0.5) | −0.497 | −0.425 | −0.187 | −0.115 | −0.075 | 0.858 | 0.962 | 1.146 |
| (0.222, 0.5, 0.5) | −0.875 | −0.794 | −0.713 | −0.438 | −0.362 | 0.076 | 0.164 | 0.229 |
| (0.278, 0, 0) | −1.053 | −1.024 | −0.829 | −0.694 | −0.602 | −0.412 | −0.077 | 0.134 |
| (0.222, −0.167, 0.167) | −0.945 | −0.833 | −0.686 | −0.449 | −0.341 | −0.077 | 0.201 | 0.417 |
| (0.222, 0.5, 0.333) | −0.885 | −0.804 | −0.674 | −0.454 | −0.356 | 0.077 | 0.169 | 0.250 |
| (0, 0.167, 0.333) | −0.168 | −0.084 | −0.078 | 0.267 | 0.550 | 0.893 | 0.988 | 1.316 |
| (0.222, 0.167, 0.333) | −0.903 | −0.793 | −0.655 | −0.473 | −0.359 | −0.079 | 0.190 | 0.387 |
| (0, 0, 0.5) | −0.172 | −0.080 | −0.079 | 0.279 | 0.551 | 0.803 | 0.994 | 1.195 |
| (0, 0, 0.167) | −0.170 | −0.091 | −0.080 | 0.281 | 0.552 | 0.922 | 1.125 | 1.379 |
| (0, 0, 0.333) | −0.172 | −0.081 | −0.080 | 0.280 | 0.551 | 0.818 | 1.062 | 1.242 |
| (0, 0, 0) | −0.169 | −0.102 | −0.081 | 0.281 | 0.552 | 1.060 | 1.083 | 1.484 |
| (0, 0.5, 0) | −0.149 | −0.097 | 0.081 | 0.223 | 0.548 | 0.968 | 1.171 | 1.362 |

For the density VASP printed:

```
       N       E                     dE             d eps       ncg     rms          rms(c)
DAV:   1    -0.523973060401E+03   -0.52397E+03   -0.13075E+01 17730   0.318E+01    0.138E+01
DAV:   2    -0.523589597760E+03    0.38346E+00   -0.12903E+01 17565   0.416E+01    0.112E+01
DAV:   3    -0.522867311442E+03    0.72229E+00   -0.67735E+00 16920   0.245E+01    0.403E+00
DAV:   4    -0.522823519718E+03    0.43792E-01   -0.75697E-01 18405   0.828E+00    0.315E+00
DAV:   5    -0.522832019917E+03   -0.85002E-02   -0.23756E-01 19860   0.390E+00    0.285E+00
DAV:   6    -0.522846047927E+03   -0.14028E-01   -0.13554E-01 17775   0.366E+00    0.140E+00
DAV:   7    -0.522843347305E+03    0.27006E-02   -0.70618E-02 17730   0.333E+00    0.675E-01
DAV:   8    -0.522843132765E+03    0.21454E-03   -0.18797E-02 17790   0.141E+00    0.428E-01
DAV:   9    -0.522843431722E+03   -0.29896E-03   -0.69083E-03 16950   0.697E-01    0.271E-01
DAV:  10    -0.522843403170E+03    0.28553E-04   -0.23320E-03 14055   0.440E-01    0.179E-01
DAV:  11    -0.522843324574E+03    0.78596E-04   -0.86090E-04 13305   0.248E-01    0.128E-01
DAV:  12    -0.522843233288E+03    0.91286E-04   -0.33968E-04  9780   0.223E-01    0.731E-02
DAV:  13    -0.522843185558E+03    0.47729E-04   -0.75994E-05  7410   0.130E-01    0.445E-02
DAV:  14    -0.522843158352E+03    0.27206E-04   -0.43153E-05  7260   0.109E-01    0.278E-02
DAV:  15    -0.522843142296E+03    0.16056E-04   -0.32759E-05  7125   0.928E-02    0.171E-02
DAV:  16    -0.522843148676E+03   -0.63799E-05   -0.25556E-05  6945   0.836E-02
   1 F= -.52284315E+03 E0= -.52282314E+03  d E =-.400206E-01
```

### The Fermi surface

Counting the electrons on the fine mesh at 300 K puts the Fermi level +30 meV from VASP's. The sheets are:

| Band | Share of the zone filled | States per eV and cell | Speed (10⁶ m/s) | Width (eV) |
| --- | --- | --- | --- | --- |
| 187 | 0.967 | 1.24 | 0.20 | 1.19 |
| 188 | 0.838 | 1.13 | 0.35 | 1.33 |
| 189 | 0.776 | 1.23 | 0.38 | 1.50 |
| 190 | 0.577 | 0.688 | 0.59 | 1.95 |
| 191 | 0.517 | 0.611 | 0.64 | 1.94 |
| 192 | 0.326 | 2.97 | 0.26 | 1.98 |

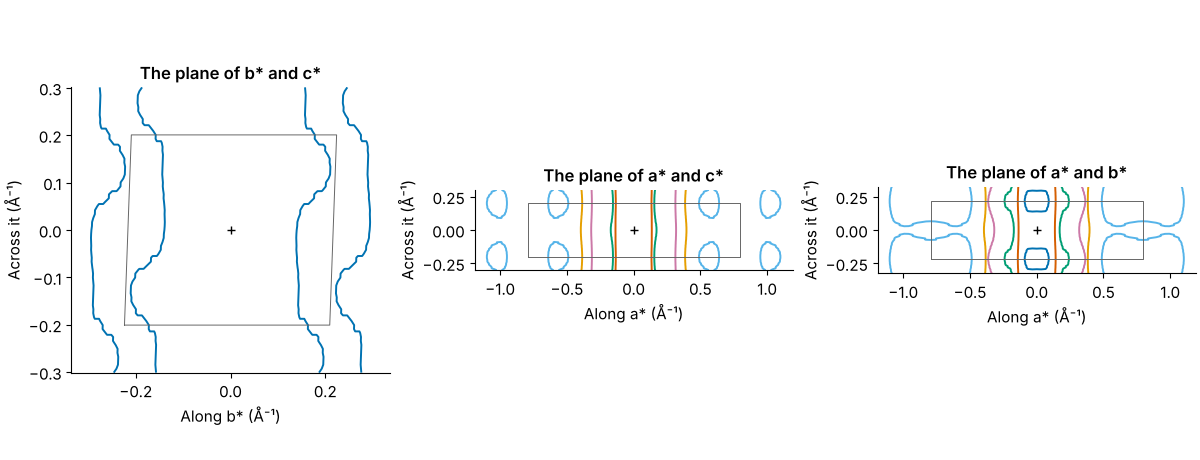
The Fermi surface of Na4Li4In5Cu5P6 (S25), cut by three planes through Γ, which the cross marks. The grey outline is one cell of the reciprocal lattice, whose a*, b* and c* lie along the Cartesian directions (0.00, −1.00, 0.00), (−1.00, 0.00, −0.03) and (0.00, 0.00, −1.00). Colours tell the bands apart.

### Conduction

With one time τ between collisions, σ/τ = e² ∑ vv (−∂f/∂E) over a unit volume. At 300 K, in 10¹⁹ S/(m s), it is:

```
    2.882     0.000    -0.007
    0.000    15.783     0.000
   -0.007     0.000     0.254
```

Each principal value gives a plasma energy ħ√(σ/τε₀). With one free path λ instead, σ/λ is the same sum with each term over its speed. In 10¹⁴ S/m² it is:

```
    0.914     0.000     0.000
    0.000     3.462     0.000
    0.000     0.000     0.120
```

6 bands cross the Fermi level, with 0.16 states per eV and atom and a root mean square speed of 0.37×10⁶ m/s. The unscreened plasma energies along the principal axes are 0.35, 1.2 and 2.8 eV. The product of the resistivity and the free path is 67×10⁻¹⁶ Ω m², the inverse of the mean σ/λ, which is for grains side by side.

| T (K) | Fermi level (meV) | States per eV and atom | σ/τ (S/(m s)) | σ/τ on the coarser mesh | S (μV/K) | S on the coarser mesh |
| --- | --- | --- | --- | --- | --- | --- |
| 300 | +30 | 0.164 | 6.31×10¹⁹ | 6.78×10¹⁹ | +3.4 | −0.1 |
| 600 | +38 | 0.152 | 6.47×10¹⁹ | 6.76×10¹⁹ | +2.9 | −0.4 |
| 900 | +49 | 0.145 | 6.72×10¹⁹ | 6.80×10¹⁹ | +2.5 | +1.1 |

### Limits

A mesh twice as coarse, on the same density, changes the mean σ/τ by 7%, and a Fourier series smooths the places where bands cross. Spin–orbit coupling is left out. The time between collisions wasn't calculated, since that needs the coupling to phonons, so no resistivity is predicted. One time for all carriers often gives a metal's Seebeck coefficient the wrong sign.
